# Simulated properties of Li4MgN2O8, polymorph F1 (part 3 of 3)

The nominal charges in Li4MgN2O8 are Li +1, Mg +2, N +5 and O -2. A structure search gave the polymorphs and their orderings their names. “The learned potential” is the interatomic potential of that search. PET-MAD and PET-OMat are open learned potentials, and are named wherever they're used. These logs supplement a report on the compound, whose other calculations supply the inputs that aren't derived here.

F1-1, one ordering of polymorph F1, as relaxed in r²SCAN+rVV10 with no U, in fractional coordinates:
P-1; a 6.153, b 8.280, c 11.294, α 84.5, β 82.1, γ 89.9
Li 2i 0.164 0.652 0.816
Li 2i 0.322 0.851 0.184
Li 2i 0.882 0.881 0.962
Li 2i 0.599 0.749 0.501
Li 2i 0.176 0.149 0.825
Li 2i 0.101 0.750 0.500
Li 2i 0.388 0.382 0.961
Li 2i 0.662 0.648 0.826
Mg 2i 0.383 0.881 0.958
Mg 2i 0.111 0.620 0.043
N 2i 0.377 0.549 0.335
N 2i 0.794 0.949 0.664
N 2i 0.295 0.953 0.664
N 2i 0.123 0.450 0.664
O 2i 0.371 0.628 0.424
O 2i 0.601 0.877 0.074
O 2i 0.331 0.870 0.577
O 2i 0.388 0.647 0.927
O 2i 0.194 0.892 0.763
O 2i 0.643 0.903 0.344
O 2i 0.068 0.595 0.656
O 2i 0.322 0.613 0.238
O 2i 0.168 0.133 0.423
O 2i 0.105 0.854 0.073
O 2i 0.693 0.888 0.762
O 2i 0.146 0.906 0.345
O 2i 0.108 0.377 0.073
O 2i 0.435 0.405 0.341
O 2i 0.871 0.631 0.424
O 2i 0.174 0.388 0.763
Li has 4 to 6 O at 1.90–2.32 Å (uncounted ones from 2.30); Mg has 4 O at 2.00 Å; N has 3 O at 1.24–1.26 Å.
By those neighbours, the Li polyhedra share corners and edges with one another and form a three-dimensional network; the Mg polyhedra share edges with one another and form chains; no two N share an anion. All the bonds between cations and anions together form a three-dimensional network.

A calculation below may use another cell or other axes, or relax the structure again.

## Surface energies, cleavage and equilibrium shape of Li₄MgN₂O₈, polymorph F1

### Set-up

The slabs are cut from F1-1, the ordering of polymorph F1 that stands for the most weight at 300 K, 88%. Miller indices refer to the conventional P-1 cell with a = 6.153, b = 8.280 and c = 11.294 Å, α = 84.5°, β = 82.1° and γ = 89.9°.

A face's energy γ is what it costs to make a unit of its area, found from a slab with two faces: γ = (E_slab − N e_crystal)/2A, where the slab has N atoms and A is the area of one side. It sets which faces a crystal shows, where it cleaves, and how much small particles or thin films pay for their surface.

The many faces and cuts are ranked first in PET-MAD, an open machine-learned potential trained on r²SCAN, with the D3 dispersion correction added. The faces tried are the lattice's densest planes and those whose planes of atoms lie furthest apart. Each is cut between every two planes of atoms, through a plane whose atoms can be shared between the two sides, and along the path that breaks the weakest bonds, which needn't be flat. Every slab has the crystal's own composition. The lowest cuts are relaxed with their middle held, first in their own symmetry and then after a random shake of 0.1 Å.

### The ranking in PET-MAD

| Face | Spacing of lattice planes (Å) | Widest empty space between planes of atoms (Å) | Faces of its kind, with their opposites |
| --- | --- | --- | --- |
| (001) | 11.13 | 1.12 | 2 |
| (010) | 8.24 | 0.83 | 2 |
| (011) | 6.96 | 0.60 | 2 |
| (0 1 −1) | 6.33 | 0.77 | 2 |
| (100) | 6.09 | 0.83 | 2 |
| (101) | 5.69 | 0.30 | 2 |
| (1 0 −1) | 5.06 | 0.32 | 2 |
| (1 −1 0) | 4.93 | 0.57 | 2 |
| (110) | 4.87 | 0.35 | 2 |
| (012) | 4.84 | 0.49 | 2 |
| (201) | 3.05 | 0.79 | 2 |

For the cuts that were relaxed the program returned the following, with energies in J/m². Each relaxation has at most 90 steps, and a shake is kept only if it gains over 0.02 J/m² and 4%. A result is rejected if an atom moves over 3 Å, atoms come too close, the slab swells by 2.4 Å or its surface energy falls below −0.03 J/m², which may also drop a real reconstruction. Broken bonds are counted for one surface cell, whose area is given. A bond's cutoff is put in the widest gap among that pair's distances in the crystal, between 1.15 and 1.4 times the shortest, which gives 2.45 Å for Mg–O, 2.50 Å for Li–O and 1.59 Å for N–O.

| Face | Atoms | Area (Å²) | Like sides | Broken bonds | Largest move (Å) | As cut | Relaxed | Shaken |
| --- | --- | --- | --- | --- | --- | --- | --- | --- |
| (001) | 60 | 50.9 | yes | 12 Li–O | 0.48 | 0.911 | 0.607 | 0.607 |
| (010) | 120 | 68.8 | no | 12 Li–O, 2 Mg–O | 0.97 | 0.911 | 0.613 | 0.613 |
| (001) | 60 | 50.9 | yes | 12 Li–O | 0.50 | 0.927 | 0.616 | 0.616 |
| (010) | 120 | 68.8 | no | 12 Li–O, 2 Mg–O | 0.89 | 0.918 | 0.623 | 0.623 |
| (001) | 60 | 50.9 | no | 12 Li–O | 0.55 | 0.949 | 0.625 | 0.625 |
| (101) | 120 | 99.8 | yes | 10 Li–O, 2 Mg–O | 0.48 | 0.798 | 0.628 | 0.628 |
| (101) | 120 | 99.8 | yes | 16 Li–O, 2 Mg–O | 2.88 | 1.120 | 0.633 | 0.633 |
| (101) | 120 | 99.8 | yes | 10 Li–O, 2 Mg–O | 0.54 | 0.802 | 0.634 | 0.634 |
| (1 0 −1) | 120 | 112.1 | no | 12 Li–O, 2 Mg–O | 0.53 | 0.834 | 0.636 | 0.636 |
| (0 1 −1) | 120 | 89.5 | yes | 10 Li–O, 2 Mg–O | 0.41 | 0.917 | 0.669 | 0.669 |
| (0 1 −1) | 120 | 89.5 | yes | 10 Li–O, 2 Mg–O | 0.42 | 0.918 | 0.670 | 0.670 |
| (001) | 60 | 50.9 | yes | 12 Li–O | 0.61 | 1.161 | 0.715 | 0.715 |
| (010) | 120 | 68.8 | yes | 14 Li–O, 2 Mg–O | 0.45 | 1.006 | 0.758 | 0.758 |
| (100) | 120 | 93.1 | yes | 10 Li–O, 2 Mg–O | 0.60 | 0.988 | 0.768 | 0.767 |
| (201) | 180 | 186.1 | yes | 20 Li–O, 4 Mg–O | 0.53 | 0.988 | 0.777 | 0.777 |
| (010) | 120 | 68.8 | no | 12 Li–O, 2 Mg–O | 1.34 | 1.255 | 0.778 | 0.777 |
| (1 0 −1) | 120 | 112.1 | yes | 18 Li–O, 2 Mg–O | 0.56 | 0.980 | 0.782 | 0.782 |
| (100) | 120 | 93.1 | yes | 10 Li–O, 2 Mg–O | 0.48 | 0.989 | 0.783 | 0.783 |
| (001) | 60 | 50.9 | no | 10 Li–O | 0.74 | 1.070 | 0.826 | 0.826 |
| (011) | 120 | 81.6 | no | 16 Li–O, 2 Mg–O | 1.07 | 1.373 | 0.838 | 0.837 |
| (201) | 180 | 186.1 | no | 22 Li–O, 1 N–O, 4 Mg–O | 2.18 | 1.254 | 0.838 | 0.838 |
| (011) | 120 | 81.6 | no | 16 Li–O, 2 Mg–O | 0.86 | 1.370 | 0.855 | 0.855 |
| (1 −1 0) | 120 | 115.1 | yes | 24 Li–O | 2.07 | 1.563 | 0.860 | 0.860 |
| (012) | 120 | 117.3 | yes | 26 Li–O, 2 Mg–O | 1.26 | 1.367 | 0.899 | 0.899 |
| (1 0 −1) | 120 | 112.1 | yes | 2 N–O, 14 Li–O, 2 Mg–O | 0.93 | 1.522 | 0.939 | 0.939 |
| (012) | 120 | 117.3 | no | 24 Li–O, 2 Mg–O | 1.10 | 1.345 | 0.978 | 0.978 |
| (011) | 120 | 81.6 | no | 16 Li–O, 2 Mg–O | 1.16 | 1.592 | 0.994 | 0.994 |
| (110) | 120 | 116.4 | yes | 18 Li–O, 4 Mg–O | 0.64 | 1.381 | 1.052 | 1.052 |
| (1 −1 0) | 120 | 115.1 | yes | 22 Li–O, 2 N–O | 2.42 | 2.006 | 1.068 | rejected |
| (201) | 180 | 186.1 | yes | 4 N–O, 24 Li–O, 4 Mg–O | 1.38 | 1.785 | 1.077 | 1.077 |
| (110) | 120 | 116.4 | no | 19 Li–O, 4 Mg–O | 0.57 | 1.438 | 1.093 | 1.093 |
| (110) | 120 | 116.4 | yes | 18 Li–O, 4 Mg–O | 1.22 | 1.563 | 1.104 | 1.104 |
| (110) | 120 | 116.4 | yes | 18 Li–O, 4 Mg–O | 2.33 | 1.770 | 1.119 | 1.118 |
| (012) | 120 | 117.3 | yes | 22 Li–O, 6 Mg–O | 1.34 | 2.032 | 1.162 (cut to 40 steps, as more were rejected) | rejected |
| (1 −1 0) | 120 | 115.1 | no | 24 Li–O | 1.78 | 1.974 | 1.307 | 1.307 |
| (010) | 120 | 68.8 | yes | 4 N–O, 6 Li–O, 2 Mg–O | 2.10 | 2.944 | 1.483 | rejected |
| (011) | 120 | 81.6 | yes | 14 Li–O, 2 Mg–O, 4 N–O | 2.41 | 3.912 | 1.776 | 1.768 |
| (001) | 60 | 50.9 | no | 12 Li–O | 0.80 | 2.091 | 1.781 | 1.781 |

A face's best cut is its lowest, though a tie within 5% goes to one with like sides, and then to the one with fewest atoms. The whole ranking took 16 minutes on a machine with 16 CPU cores.

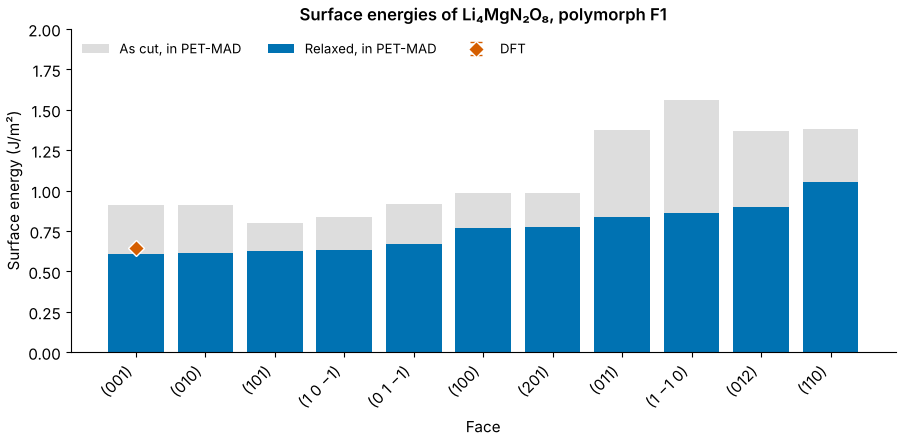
The energy of each face's best cut, before and after relaxing in PET-MAD, and in DFT for the faces that were run there, with their numerical errors where those are larger than the markers.

### The equilibrium shape

By Wulff's construction, the shape of least surface energy for its volume has each face at a distance from the centre in proportion to its γ. A face whose plane lies outside the others' doesn't appear. Where a slab's sides differ, both get their mean energy.

| Face | γ (J/m²) | Share of the area |
| --- | --- | --- |
| (001) | 0.607 | 20% |
| (010) | 0.613 | 26% |
| (101) | 0.628 | 23% |
| (1 0 −1) | 0.636 | 19% |
| (0 1 −1) | 0.669 | 8% |
| (100) | 0.768 | none |
| (201) | 0.777 | none |
| (011) | 0.838 | 2% |
| (1 −1 0) | 0.860 | 1% |
| (012) | 0.899 | none |
| (110) | 1.052 | none |

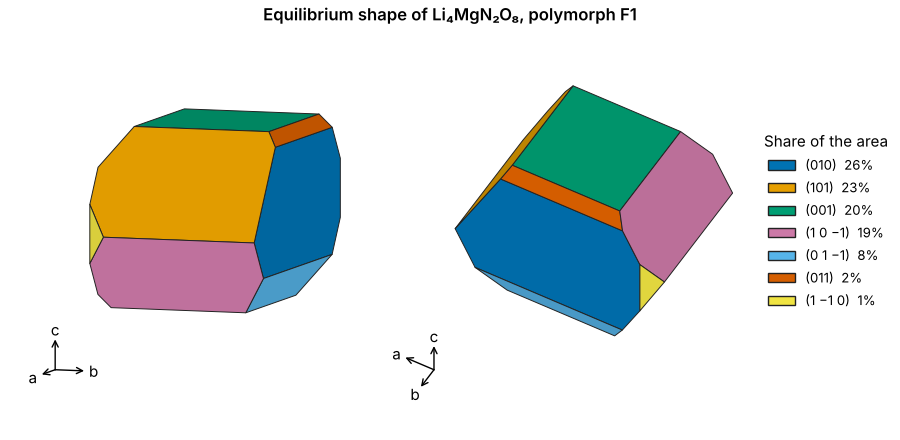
The equilibrium shape by Wulff's construction from PET-MAD's surface energies, seen from two directions. Faces that symmetry makes equal share a colour with their opposites, and the arrows are the cell's edges.

The mean over the area is Σ share × γ = 0.632 J/m², and the faces' spread about it is 7% of that. With the distances in units of γ, the shape has an area of 7.642 and a volume of 1.611, so its shape factor A/V^(2/3) is 5.56, against (36π)^(1/3) = 4.84 for a sphere. The crystal has 9.45 Å³ an atom, so a particle whose volume is that of a cube of side L has a surface energy per atom of 39.47 meV/Å² × 5.56 × 9.45 Å³/L, which is 42 meV for 5 nm, 10 meV for 20 nm and 2 meV for 100 nm.

### Slabs in DFT

The face (001) is calculated in r²SCAN+rVV10, in VASP with a 600 eV cutoff. Each run starts from PET-MAD's slab. After each DFT point, the next geometry is the least of PET-MAD's energy with its slope corrected to DFT's forces, within 0.2 Å.

#### The (001) face

The slab has 60 atoms in 1 repeat of the crystal, and as cut is 11.1 Å thick between its outermost atoms, with 14.3 Å of vacuum. Its surface cell is 6.153 by 8.280 Å at 89.9°, with an area of 50.95 Å², and its k-mesh is 3×2×1. The cut breaks 12 Li–O bonds in each surface cell. For speed the projectors are applied in real space, here and in the crystal's run. A symmetry turns one side into the other, so the slab has no dipole. The 24 atoms nearest the middle are held.

The crystal itself is calculated first, in a cell with the same surface vectors and a 3×2×2 mesh, so that errors of the mesh cancel. VASP printed:

```
  FREE ENERGIE OF THE ION-ELECTRON SYSTEM (eV)
  ---------------------------------------------------
  free  energy   TOTEN  =      -425.91977735 eV

  energy  without entropy=     -425.91977735  energy(sigma->0) =     -425.91977735

 POSITION                                       TOTAL-FORCE (eV/Angst)
 -----------------------------------------------------------------------------------
      3.82952      7.37774     10.47246        -0.005887     -0.012970     -0.000163
      3.82574      8.33707      3.42653        -0.012031      0.001108      0.000043
      0.77533      8.34321      0.95524        -0.017721     -0.006027     -0.000935
      6.02209      7.83467      6.96435        -0.006173     -0.002310     -0.007996
      2.33478      2.11562      1.80899         0.017721      0.006027      0.000935
      3.91204      3.21943     10.56700         0.006748      0.007664     -0.005668
      0.74602      8.32889      3.33141        -0.006748     -0.007664      0.005668
      2.95592      7.84482      6.94575         0.005926      0.004744      0.007147
      6.98528      3.21124     10.47188         0.012031     -0.001108     -0.000043
      0.82854      4.17058      3.42595         0.005887      0.012970      0.000163
      3.88033      4.21197      0.95257        -0.010584     -0.014000     -0.003155
      1.70214      3.70349      6.95265        -0.005926     -0.004744     -0.007147
      5.38274      6.24687      1.81166         0.010584      0.014000      0.003155
      6.90951      7.35591     10.57367        -0.000966      0.001044      0.006655
      3.90152      4.19240      3.32474         0.000966     -0.001044     -0.006655
      4.78894      3.71365      6.93406         0.006173      0.002310      0.007996
      4.39152      6.00046      5.11495        -0.002493     -0.003874     -0.004680
      1.30820      1.38906      8.77643         0.002196      0.000177     -0.009387
      3.33568      1.87938      5.12197        -0.002196     -0.000177      0.009387
      4.39115      1.42246      8.77755         0.002539      0.004410     -0.000748
      6.40568      1.84599      5.12086        -0.002539     -0.004410      0.000748
      3.34197      5.53861      8.77579         0.001794      0.000006      0.005415
      1.31609      6.00971      5.12262        -0.001794     -0.000006     -0.005415
      6.41950      5.54785      8.78346         0.002493      0.003874      0.004680
      4.49324      6.75516      6.10469         0.002274      0.020759      0.001667
      5.37124      8.43428      2.20372        -0.003069     -0.004942      0.000127
      4.49156      8.92503      7.80523         0.005028     -0.010137     -0.022167
      3.82840      6.36350      0.56876         0.001666      0.001638      0.003133
      3.91914      1.02684      9.87587        -0.012164     -0.014804      0.020522
      6.03467      0.66279      5.21511        -0.005493     -0.020778     -0.003709
      2.99230      6.73088      8.68254        -0.003798      0.027937     -0.014558
      3.90925      6.42106      4.03431        -0.002707     -0.003472     -0.010837
      3.23698      2.65491      6.09419        -0.002260     -0.022144      0.005432
      2.32162      8.24120      2.19834        -0.000486      0.004402      0.000707
      1.42108      8.89340      7.80422         0.002260      0.022144     -0.005432
      3.89183      2.02456      0.56051         0.003069      0.004942     -0.000127
      6.99123      0.99291      9.87115        -0.000750     -0.020953     -0.001872
      2.97762      0.68929      5.22086         0.002922      0.003100     -0.016339
      4.76216      2.60566      8.68330         0.005493      0.020778      0.003709
      3.80561      2.27554      4.02726         0.000750      0.020953      0.001872
      6.31946      2.62328      6.09317        -0.005028      0.010137      0.022167
      2.32898      4.29490      2.19955         0.001317      0.002079      0.001099
      6.31778      4.79315      7.79372        -0.002274     -0.020759     -0.001667
      0.78849      2.21764      0.56589         0.000486     -0.004402     -0.000707
      6.90177      5.12726      9.86410         0.002707      0.003472      0.010837
      4.75742      4.81227      5.18245         0.000274     -0.011186      0.016783
      1.66626      2.57916      8.67755        -0.002922     -0.003100      0.016339
      0.72474      2.24161      4.02254         0.012164      0.014804     -0.020522
      1.41680      6.77922      6.09803         0.011026      0.026081      0.014532
      5.43467      4.09533      2.19547        -0.001666     -0.001638     -0.003133
      3.24126      4.76910      7.80038        -0.011026     -0.026081     -0.014532
      0.78113      6.16393      0.56468        -0.001317     -0.002079     -0.001099
      3.80657      5.13502      9.87244         0.007799     -0.003269      0.021890
      1.66577      4.81743      5.21587         0.003798     -0.027937      0.014558
      6.05360      6.73605      8.71595        -0.000274      0.011186     -0.016783
      0.85149      6.41330      4.02597        -0.007799      0.003269     -0.021890
      3.85136      8.33711      0.91049        -0.003140      0.002343     -0.001131
      2.30384      6.26647      1.86182        -0.000515     -0.000089      0.002786
      0.80627      4.19236      0.90241         0.000515      0.000089     -0.002786
      5.41170      2.12172      1.85374         0.003140     -0.002343      0.001131
 -----------------------------------------------------------------------------------
    total drift:                               -0.000741      0.000966      0.000652
```

Its 60 atoms have −425.9198 eV, or −7.09866 eV each, and its largest force is 0.032 eV/Å. Those leftover forces are taken off the slab's, and the work that they do is added back to its energy, so that only the face moves the atoms.

The slab's point 1:

```
       N       E                     dE             d eps       ncg     rms          rms(c)
DAV:   1    -0.421820479716E+03   -0.42182E+03   -0.83405E+00  2208   0.186E+01    0.431E+00
DAV:   2    -0.421796291151E+03    0.24189E-01   -0.42590E-01  2416   0.320E+00    0.322E+00
DAV:   3    -0.421784567864E+03    0.11723E-01   -0.34863E-01  2592   0.247E+00    0.130E+00
DAV:   4    -0.421781442614E+03    0.31253E-02   -0.35971E-02  2408   0.723E-01    0.116E+00
DAV:   5    -0.421767707855E+03    0.13735E-01   -0.68661E-02  2432   0.120E+00    0.326E-01
DAV:   6    -0.421769751106E+03   -0.20433E-02   -0.75534E-03  2488   0.326E-01    0.236E-01
DAV:   7    -0.421769090052E+03    0.66105E-03   -0.18173E-03  2576   0.241E-01    0.828E-02
DAV:   8    -0.421769094546E+03   -0.44936E-05   -0.27694E-04  2408   0.727E-02    0.501E-02
DAV:   9    -0.421769097767E+03   -0.32216E-05   -0.82489E-05  1784   0.675E-02
   1 F= -.42176910E+03 E0= -.42176910E+03  d E =-.416395E-37

  FREE ENERGIE OF THE ION-ELECTRON SYSTEM (eV)
  ---------------------------------------------------
  free  energy   TOTEN  =      -421.76909777 eV

  energy  without entropy=     -421.76909777  energy(sigma->0) =     -421.76909777

 POSITION                                       TOTAL-FORCE (eV/Angst)
 -----------------------------------------------------------------------------------
      1.87542      3.85114      7.56273        -0.043944     -0.047892     -0.074354
      5.81069      7.95374      7.58728         0.034263     -0.054826     -0.109438
      0.83232      3.21124     10.67922         0.013640     -0.085460     -0.006367
      3.82952      7.37774     10.67980        -0.056135      0.051021     -0.081166
      3.91204      3.21943     10.77434         0.033278      0.039754     -0.046997
      0.75655      7.35591     10.78101        -0.002962      0.008066      0.058537
      5.42829      5.30145     12.29409        -0.061922     -0.013214      0.018515
      2.30910      1.15283     12.29676         0.026673     -0.004664      0.002391
      3.88274      3.20510     13.15051        -0.026673      0.004664     -0.002391
      0.77774      7.33635     13.15318         0.061922      0.013214     -0.018515
      5.44948      5.28188     14.66626         0.002962     -0.008066     -0.058537
      2.27979      1.13850     14.67293        -0.033278     -0.039754      0.046997
      2.37650      5.26006     14.76747         0.056135     -0.051021      0.081166
      5.35951      1.14668     14.76805        -0.013640      0.085460      0.006367
      0.39534      4.68406     17.86000        -0.034263      0.054826      0.109438
      4.31641      0.50678     17.88455         0.043944      0.047892      0.074354
      3.33071      5.60756      8.97724         0.022059      0.008764      0.104326
      1.28002      1.40873      8.85260        -0.050680     -0.066493     -0.033730
      4.41481      1.50298      8.98732        -0.004245      0.036116      0.107157
      0.29951      5.59781      8.87589         0.057210     -0.048813     -0.036929
      5.90651      7.03999     16.57139        -0.057210      0.048813      0.036929
      1.77702      2.85495     16.45996         0.004245     -0.036116     -0.107157
      4.91181      2.94919     16.59467         0.050680      0.066493      0.033730
      2.87531      7.03024     16.47004        -0.022059     -0.008764     -0.104326
      0.41105      5.07447      7.74979        -0.005817     -0.000730      0.061344
      3.36215      4.87718      7.95942         0.003558      0.011515      0.047207
      1.16569      0.81735      7.76341         0.002508      0.042921      0.062078
      4.35914      0.77571      7.96771        -0.001955      0.013564      0.027408
      1.77304      2.56222      8.88519         0.066174      0.013054      0.065662
      2.92416      6.77498      8.90701        -0.009143      0.000433     -0.028325
      4.85691      2.65498      8.92443         0.017987     -0.000134     -0.013229
      5.93421      6.73369      8.98113        -0.056550      0.023924      0.032751
      0.71417      5.04293      9.91338         0.027246      0.013389     -0.038589
      0.89816      0.90770      9.93034        -0.035073     -0.014015     -0.042006
      3.74358      5.16123     10.08952        -0.004828      0.021543     -0.055762
      3.98921      1.06105     10.09917        -0.011675      0.003832     -0.056462
      5.43979      3.11404     11.90204         0.154226      0.025136      0.078397
      2.32909      7.25341     11.90620        -0.144119      0.004631      0.025066
      2.33645      3.30712     11.90741        -0.106054      0.002653     -0.010299
      5.37636      7.45298     11.91029         0.106223     -0.001938      0.069029
      0.82966      5.18481     13.53699        -0.106223      0.001938     -0.069029
      3.85538      1.05081     13.53986         0.106054     -0.002653      0.010299
      3.87693      5.38439     13.54108         0.144119     -0.004631     -0.025066
      0.75205      1.24389     13.54524        -0.154226     -0.025136     -0.078397
      2.20262      3.29688     15.34811         0.011675     -0.003832      0.056462
      2.46244      7.47657     15.35776         0.004828     -0.021543      0.055762
      5.29367      3.45023     15.51693         0.035073      0.014015      0.042006
      5.49186      7.59487     15.53389        -0.027246     -0.013389      0.038589
      0.27181      5.90411     16.46615         0.056550     -0.023924     -0.032751
      1.33493      1.70295     16.52284        -0.017987      0.000134      0.013229
      3.28186      5.86282     16.54026         0.009143     -0.000433      0.028325
      4.41879      1.79571     16.56209        -0.066174     -0.013054     -0.065662
      1.83269      3.58222     17.47956         0.001955     -0.013564     -0.027408
      5.02614      3.54058     17.68386        -0.002508     -0.042921     -0.062078
      2.84387      7.76062     17.48786        -0.003558     -0.011515     -0.047207
      5.79497      7.56333     17.69749         0.005817      0.000730     -0.061344
      2.35423      5.28184     12.24393         0.136994     -0.003833     -0.017276
      5.38513      1.14672     12.25202        -0.145484     -0.002214     -0.048157
      0.80670      3.21120     13.19526         0.145484      0.002214      0.048157
      3.85179      7.35595     13.20334        -0.136994      0.003833      0.017276
 -----------------------------------------------------------------------------------
    total drift:                                0.000945      0.001077      0.000219
```

The slab's point 2, which is its lowest:

```
       N       E                     dE             d eps       ncg     rms          rms(c)
DAV:   1    -0.421170789885E+03   -0.42117E+03   -0.17478E+02  1996   0.466E+01    0.231E+00
DAV:   2    -0.421765104910E+03   -0.59432E+00   -0.59473E+00  2264   0.115E+01    0.158E+00
DAV:   3    -0.421777634925E+03   -0.12530E-01   -0.11279E-01  2572   0.135E+00    0.129E+00
DAV:   4    -0.421782617152E+03   -0.49822E-02   -0.29951E-02  2288   0.765E-01    0.360E-01
DAV:   5    -0.421785368303E+03   -0.27512E-02   -0.90010E-03  2456   0.331E-01    0.218E-01
DAV:   6    -0.421785207781E+03    0.16052E-03   -0.15001E-03  2544   0.198E-01    0.112E-01
DAV:   7    -0.421785361943E+03   -0.15416E-03   -0.19650E-04  2144   0.911E-02    0.815E-02
DAV:   8    -0.421785790690E+03   -0.42875E-03   -0.38183E-04  2168   0.811E-02    0.232E-02
DAV:   9    -0.421785859316E+03   -0.68626E-04   -0.51406E-05  1712   0.539E-02    0.115E-02
DAV:  10    -0.421786152405E+03   -0.29309E-03   -0.53236E-05  1560   0.216E-02    0.128E-02
DAV:  11    -0.421786413872E+03   -0.26147E-03   -0.11105E-05  1448   0.241E-02    0.118E-02
DAV:  12    -0.421786830918E+03   -0.41705E-03   -0.89135E-05  1712   0.241E-02    0.681E-03
DAV:  13    -0.421786943517E+03   -0.11260E-03   -0.12416E-05  1560   0.136E-02    0.645E-03
DAV:  14    -0.421787022761E+03   -0.79244E-04   -0.13814E-05  1360   0.168E-02    0.451E-03
DAV:  15    -0.421787037698E+03   -0.14937E-04   -0.88095E-06  1504   0.149E-02
   1 F= -.42178704E+03 E0= -.42178704E+03  d E =-.172440E-17

  FREE ENERGIE OF THE ION-ELECTRON SYSTEM (eV)
  ---------------------------------------------------
  free  energy   TOTEN  =      -421.78703770 eV

  energy  without entropy=     -421.78703770  energy(sigma->0) =     -421.78703770

 POSITION                                       TOTAL-FORCE (eV/Angst)
 -----------------------------------------------------------------------------------
      1.86638      3.81650      7.55174         0.007507      0.004018     -0.000124
      5.82491      7.92629      7.55571        -0.022645     -0.000895      0.019218
      0.83232      3.21124     10.67922         0.016147     -0.094087     -0.003347
      3.82952      7.37774     10.67980        -0.052062      0.056816     -0.073039
      3.91204      3.21943     10.77434         0.028442      0.041647     -0.038643
      0.75655      7.35591     10.78101        -0.008400     -0.014383      0.049813
      5.42829      5.30145     12.29409        -0.070749     -0.014155      0.022772
      2.30910      1.15283     12.29676         0.032437     -0.004283      0.008629
      3.88274      3.20510     13.15051        -0.032437      0.004283     -0.008629
      0.77774      7.33635     13.15318         0.070749      0.014155     -0.022772
      5.44948      5.28188     14.66626         0.008400      0.014383     -0.049813
      2.27979      1.13850     14.67293        -0.028442     -0.041647      0.038643
      2.37650      5.26006     14.76747         0.052062     -0.056816      0.073039
      5.35951      1.14668     14.76805        -0.016147      0.094087      0.003347
      0.38111      4.71150     17.89157         0.022645      0.000895     -0.019218
      4.32545      0.54143     17.89553        -0.007507     -0.004018      0.000124
      3.32629      5.60181      8.99484         0.009718      0.000759      0.014773
      1.27573      1.39618      8.85211        -0.002510     -0.009675     -0.012935
      4.42553      1.49803      9.00248        -0.001299      0.004751      0.006065
      0.30601      5.58267      8.86347         0.001959      0.004191      0.005271
      5.90002      7.05513     16.58381        -0.001959     -0.004191     -0.005271
      1.76630      2.85990     16.44480         0.001299     -0.004751     -0.006065
      4.91610      2.96175     16.59517         0.002510      0.009675      0.012935
      2.87973      7.03599     16.45244        -0.009718     -0.000759     -0.014773
      0.40792      5.05614      7.73824         0.007425     -0.014423     -0.005890
      3.34596      4.85880      7.98717        -0.014822     -0.036451     -0.020153
      1.16466      0.81551      7.75721         0.001591      0.008996      0.000793
      4.38087      0.75883      7.99162         0.008714     -0.017711     -0.023419
      1.79196      2.54035      8.89906        -0.000155      0.002252      0.013832
      2.91773      6.76781      8.91344        -0.005609      0.026729     -0.014967
      4.87325      2.64754      8.93069         0.009431      0.017498      0.001127
      5.92865      6.71368      8.97218         0.001269      0.009906     -0.017371
      0.73979      5.03424      9.89551         0.003045      0.001420      0.000249
      0.87000      0.89465      9.91931        -0.000942     -0.019171     -0.010666
      3.75370      5.16948     10.10526        -0.001575      0.001632      0.011884
      3.98134      1.07030     10.11058        -0.001653     -0.011423      0.011992
      5.43979      3.11404     11.90204         0.164999      0.033127      0.078131
      2.32909      7.25341     11.90620        -0.154708      0.010876      0.017917
      2.33645      3.30712     11.90741        -0.115926      0.002357     -0.009439
      5.37636      7.45298     11.91029         0.115325     -0.008544      0.061472
      0.82966      5.18481     13.53699        -0.115325      0.008544     -0.061472
      3.85538      1.05081     13.53986         0.115926     -0.002357      0.009439
      3.87693      5.38439     13.54108         0.154708     -0.010876     -0.017917
      0.75205      1.24389     13.54524        -0.164999     -0.033127     -0.078131
      2.21049      3.28762     15.33669         0.001653      0.011423     -0.011992
      2.45232      7.46831     15.34202         0.001575     -0.001632     -0.011884
      5.32183      3.46328     15.52797         0.000942      0.019171      0.010666
      5.46623      7.60356     15.55177        -0.003045     -0.001420     -0.000249
      0.27738      5.92412     16.47509        -0.001269     -0.009906      0.017371
      1.31859      1.71039     16.51659        -0.009431     -0.017498     -0.001127
      3.28829      5.86998     16.53383         0.005609     -0.026729      0.014967
      4.39988      1.81758     16.54822         0.000155     -0.002252     -0.013832
      1.81096      3.59909     17.45565        -0.008714      0.017711      0.023419
      5.02717      3.54242     17.69006        -0.001591     -0.008996     -0.000793
      2.86006      7.77900     17.46011         0.014822      0.036451      0.020153
      5.79810      7.58166     17.70903        -0.007425      0.014423      0.005890
      2.35423      5.28184     12.24393         0.146328     -0.005242     -0.010917
      5.38513      1.14672     12.25202        -0.151289     -0.001580     -0.043231
      0.80670      3.21120     13.19526         0.151289      0.001580      0.043231
      3.85179      7.35595     13.20334        -0.146328      0.005242      0.010917
 -----------------------------------------------------------------------------------
    total drift:                                0.001307      0.001145      0.000125
```

The whole job in r²SCAN+rVV10, with the crystal's run, took 27 minutes on a machine with 16 CPU cores. For each point the relaxation's driver returned the following. Its force is the largest on a free atom, after the crystal's are taken off.

| Point | Energy (eV) | Work added back (eV) | Largest force (eV/Å) | Surface energy (J/m²) | Expected further fall (J/m²) | Electronic cycles |
| --- | --- | --- | --- | --- | --- | --- |
| 1 | −421.7691 | −0.0145 | 0.126 | 0.6504 | 0.0026 | 9 |
| 2 | −421.7870 | −0.0129 | 0.028 | 0.6478 | 0.0001 | 15 |

At the lowest point, γ = (E_slab + W − N e_crystal)/2A = (−421.7870 + (−0.0129) − 60 × (−7.09866))/(2 × 50.95) = 0.04043 eV/Å², or 0.648 J/m². PET-MAD gave 0.607. The largest force on a held atom is 0.19 eV/Å. The relaxation ends here, since the forces on free atoms are under 0.04 eV/Å.

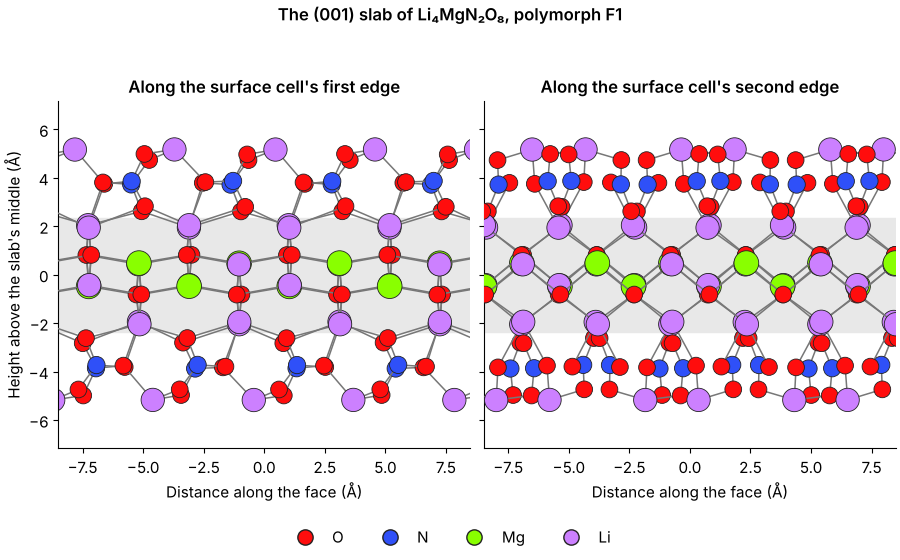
The (001) slab at its lowest point in DFT, seen edge on from two directions, with vacuum above and below. The grey band spans the atoms that were held where the crystal has them.

To test the thickness, the same cut is relaxed in PET-MAD with more repeats and a deeper skin of free atoms, in the cut's own symmetry. It returned:

| Atoms | Thickness (Å) | Energy (eV) | Crystal's energy per atom (eV) | γ (J/m²) |
| --- | --- | --- | --- | --- |
| 60 | 11.13 | −376.3962 | −6.337653 | 0.6074 |
| 120 | 22.26 | −756.6749 | −6.337653 | 0.6044 |
| 180 | 33.40 | −1136.9324 | −6.337653 | 0.6046 |

To test the mesh, the first point is run again on 4×3×1, with the crystal on 4×3×2. The crystal's energy and then the slab's:

```
  FREE ENERGIE OF THE ION-ELECTRON SYSTEM (eV)
  ---------------------------------------------------
  free  energy   TOTEN  =      -425.91986685 eV

  energy  without entropy=     -425.91986685  energy(sigma->0) =     -425.91986685

  FREE ENERGIE OF THE ION-ELECTRON SYSTEM (eV)
  ---------------------------------------------------
  free  energy   TOTEN  =      -421.76917996 eV

  energy  without entropy=     -421.76917996  energy(sigma->0) =     -421.76917996
```

With −0.0145 eV of work added back, they give 0.6504 J/m² against 0.6504, a change of 0.0000.

Once relaxed it has Li and O outermost. The atom that moved most is O 25, by 0.44 Å. The atoms are numbered in the order of VASP's output. In the table x and y lie in the face and z is the height above the slab's middle, all in Å. The move is from the atom's place in the crystal, and a positive outward move is away from the middle. Neighbours are counted out to the bonds' cutoffs.

| Atom | x | y | z | Move | Outward | Neighbours in the crystal, as cut and relaxed |
| --- | --- | --- | --- | --- | --- | --- |
| Li 1 | 1.866 | 3.817 | −5.172 | 0.440 | −0.392 | 6, 3, 3 |
| Li 2 | 5.825 | 7.926 | −5.168 | 0.441 | −0.384 | 6, 3, 3 |
| Li 3 | 0.832 | 3.211 | −2.044 | held |  | 5, 5, 5 |
| Li 4 | 3.830 | 7.378 | −2.044 | held |  | 5, 5, 5 |
| Li 5 | 3.912 | 3.219 | −1.949 | held |  | 5, 5, 5 |
| Li 6 | 0.757 | 7.356 | −1.943 | held |  | 5, 5, 5 |
| Li 7 | 5.428 | 5.301 | −0.430 | held |  | 4, 4, 4 |
| Li 8 | 2.309 | 1.153 | −0.427 | held |  | 4, 4, 4 |
| Li 9 | 3.883 | 3.205 | 0.427 | held |  | 4, 4, 4 |
| Li 10 | 0.778 | 7.336 | 0.430 | held |  | 4, 4, 4 |
| Li 11 | 5.449 | 5.282 | 1.943 | held |  | 5, 5, 5 |
| Li 12 | 2.280 | 1.139 | 1.949 | held |  | 5, 5, 5 |
| Li 13 | 2.377 | 5.260 | 2.044 | held |  | 5, 5, 5 |
| Li 14 | 5.360 | 1.147 | 2.044 | held |  | 5, 5, 5 |
| Li 15 | 0.381 | 4.712 | 5.168 | 0.441 | −0.384 | 6, 3, 3 |
| Li 16 | 4.325 | 0.541 | 5.172 | 0.440 | −0.392 | 6, 3, 3 |
| N 17 | 3.326 | 5.602 | −3.729 | 0.066 | −0.012 | 3, 3, 3 |
| N 18 | 1.276 | 1.396 | −3.872 | 0.136 | +0.132 | 3, 3, 3 |
| N 19 | 4.426 | 1.498 | −3.721 | 0.085 | −0.018 | 3, 3, 3 |
| N 20 | 0.306 | 5.583 | −3.860 | 0.138 | +0.127 | 3, 3, 3 |
| N 21 | 5.900 | 7.055 | 3.860 | 0.138 | +0.127 | 3, 3, 3 |
| N 22 | 1.766 | 2.860 | 3.721 | 0.085 | −0.018 | 3, 3, 3 |
| N 23 | 4.916 | 2.962 | 3.872 | 0.136 | +0.132 | 3, 3, 3 |
| N 24 | 2.880 | 7.036 | 3.729 | 0.066 | −0.012 | 3, 3, 3 |
| O 25 | 0.408 | 5.056 | −4.985 | 0.444 | +0.263 | 3, 2, 2 |
| O 26 | 3.346 | 4.859 | −4.736 | 0.139 | +0.021 | 3, 2, 2 |
| O 27 | 1.165 | 0.816 | −4.966 | 0.405 | +0.254 | 3, 2, 2 |
| O 28 | 4.381 | 0.759 | −4.732 | 0.151 | +0.021 | 3, 2, 2 |
| O 29 | 1.792 | 2.540 | −3.825 | 0.132 | −0.014 | 3, 3, 3 |
| O 30 | 2.918 | 6.768 | −3.810 | 0.086 | −0.024 | 3, 2, 2 |
| O 31 | 4.873 | 2.648 | −3.793 | 0.125 | −0.040 | 3, 2, 2 |
| O 32 | 5.929 | 6.714 | −3.751 | 0.136 | −0.049 | 3, 3, 3 |
| O 33 | 0.740 | 5.034 | −2.828 | 0.199 | +0.176 | 3, 3, 3 |
| O 34 | 0.870 | 0.895 | −2.804 | 0.190 | +0.159 | 3, 3, 3 |
| O 35 | 3.754 | 5.169 | −2.618 | 0.068 | −0.025 | 3, 3, 3 |
| O 36 | 3.981 | 1.070 | −2.613 | 0.081 | −0.027 | 3, 3, 3 |
| O 37 | 5.440 | 3.114 | −0.822 | held |  | 6, 6, 6 |
| O 38 | 2.329 | 7.253 | −0.817 | held |  | 6, 6, 6 |
| O 39 | 2.336 | 3.307 | −0.816 | held |  | 6, 6, 6 |
| O 40 | 5.376 | 7.453 | −0.813 | held |  | 6, 6, 6 |
| O 41 | 0.830 | 5.185 | 0.813 | held |  | 6, 6, 6 |
| O 42 | 3.855 | 1.051 | 0.816 | held |  | 6, 6, 6 |
| O 43 | 3.877 | 5.384 | 0.817 | held |  | 6, 6, 6 |
| O 44 | 0.752 | 1.244 | 0.822 | held |  | 6, 6, 6 |
| O 45 | 2.210 | 3.288 | 2.613 | 0.081 | −0.027 | 3, 3, 3 |
| O 46 | 2.452 | 7.468 | 2.618 | 0.068 | −0.025 | 3, 3, 3 |
| O 47 | 5.322 | 3.463 | 2.804 | 0.190 | +0.159 | 3, 3, 3 |
| O 48 | 5.466 | 7.604 | 2.828 | 0.199 | +0.176 | 3, 3, 3 |
| O 49 | 0.277 | 5.924 | 3.751 | 0.136 | −0.049 | 3, 3, 3 |
| O 50 | 1.319 | 1.710 | 3.793 | 0.125 | −0.040 | 3, 2, 2 |
| O 51 | 3.288 | 5.870 | 3.810 | 0.086 | −0.024 | 3, 2, 2 |
| O 52 | 4.400 | 1.818 | 3.825 | 0.132 | −0.014 | 3, 3, 3 |
| O 53 | 1.811 | 3.599 | 4.732 | 0.151 | +0.021 | 3, 2, 2 |
| O 54 | 5.027 | 3.542 | 4.966 | 0.405 | +0.254 | 3, 2, 2 |
| O 55 | 2.860 | 7.779 | 4.736 | 0.139 | +0.021 | 3, 2, 2 |
| O 56 | 5.798 | 7.582 | 4.985 | 0.444 | +0.263 | 3, 2, 2 |
| Mg 57 | 2.354 | 5.282 | −0.480 | held |  | 4, 4, 4 |
| Mg 58 | 5.385 | 1.147 | −0.472 | held |  | 4, 4, 4 |
| Mg 59 | 0.807 | 3.211 | 0.472 | held |  | 4, 4, 4 |
| Mg 60 | 3.852 | 7.356 | 0.480 | held |  | 4, 4, 4 |

These are the cut slab's bonds that have an atom within 2 Å of the outermost ones, with the same pairs of atoms after relaxing.

| Bond | Count | Mean and range as cut (Å) | Relaxed (Å) |
| --- | --- | --- | --- |
| Li–O | 20 | 2.081 (2.06 to 2.16) | 1.981 (1.86 to 2.16) |
| N–O | 24 | 1.250 (1.24 to 1.26) | 1.251 (1.24 to 1.27) |

The surface stress f is the face's pull on the crystal along it. VASP printed these stresses for the slab's lowest point and then for the crystal, where a negative one is tension. x and y are those of the coordinates above, in which the surface cell's edges are (6.153, 0.000) and (0.014, 8.280) Å.

```
  Direction    XX          YY          ZZ          XY          YZ          ZX
  in kB      -2.94048    -0.26296    -1.08663     0.23083     0.50967     0.08473

  Direction    XX          YY          ZZ          XY          YZ          ZX
  in kB      -4.24644    -3.99770    -3.88826     0.09648     0.01989    -0.14538
```

With the slab's cell of 1296.4 Å³, and the 567.2 Å³ that its atoms fill in the crystal, f = −0.01 (σ_slab V_slab − σ_crystal V_crystal)/2A in N/m. So f_xx = −0.01 × (−2.940 × 1296.4 − (−4.246) × 567.2)/(2 × 50.95) = 0.14 N/m, and likewise f_yy = −0.19 and f_xy = −0.02. Its principal values are −0.19 and 0.14 N/m. A positive value means that the face would shrink, and each is the mean of the slab's two sides.

At point 1, one step from the lowest, the slab's stress was:

```
  Direction    XX          YY          ZZ          XY          YZ          ZX
  in kB      -2.65411     0.55192    -1.59059     0.26886     0.75289     0.06977
```

That step changes a principal value by at most 0.10 N/m.

At the starting geometry the slab's stress and the crystal's on the finer mesh were:

```
  Direction    XX          YY          ZZ          XY          YZ          ZX
  in kB      -2.64482     0.56619    -1.57556     0.26892     0.75580     0.06968

  Direction    XX          YY          ZZ          XY          YZ          ZX
  in kB      -4.25297    -3.99529    -3.88169     0.09690     0.02008    -0.14555
```

There f_xx, f_yy and f_xy are 0.10, −0.29 and −0.03 N/m on the usual mesh, and 0.10, −0.29 and −0.03 on the finer. The largest change of a principal value is 0.00 N/m.

The error bar of this face's principal stresses, in N/m, is 0.104 for the last step and 0.002 for the mesh, which combine as √(0.104² + 0.002²) = 0.104. It leaves out the thickness and the held atoms.

By Tersoff and Hamann's rule, an STM's current follows the density of the states between the Fermi level and the bias, at the tip. The tip is set to follow the density that those states have on average 2.5 Å above the outermost atom, or 8 times their largest near 5 Å if that is more. From VASP's partial densities the program returned:

| States | Window on the slab's zero (eV) | Levels in it | Density followed (e/Å³) | Lowest and highest tip (Å) | Corrugation (Å) |
| --- | --- | --- | --- | --- | --- |
| empty | 0.62 to 1.13 | 16 | 3.09e−05 | 0.87 and 3.05 | at least 2.18 |

The tip is kept between −2.0 and 5 Å. An image that rests on few levels depends on the k-mesh. A crystal with a gap would have to be doped, or be a thin film on a conductor, to be imaged.

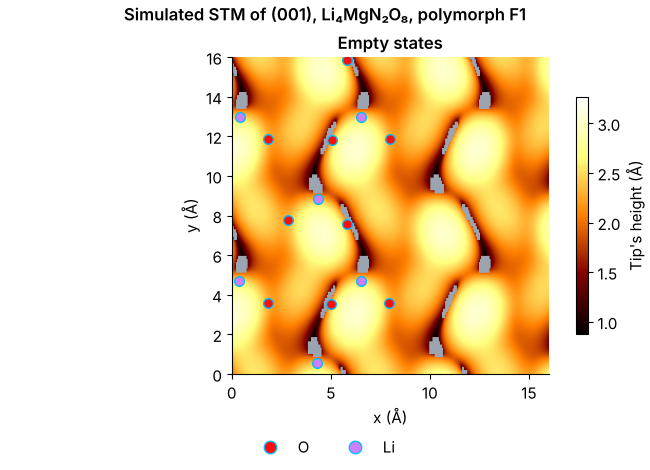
The (001) slab's upper side in a simulated constant-current STM, from its empty states within 0.5 eV of the gap. Heights are from the outermost atom, and the atoms within 1.2 Å of that are marked in the left half. In the grey areas the tip came within 1.5 Å of an atom, or within 0.15 Å of its lowest allowed height, before it reached that current, and gaps of under about 1 Å between such areas are grey too.

### What the slabs give

| Face | DFT (J/m²) | PET-MAD (J/m²) | Ratio | 2γ in DFT (meV/Å²) |
| --- | --- | --- | --- | --- |
| (001) | 0.648 | 0.607 | 1.07 | 80.9 |

The errors of (001) in J/m² are 0.000 for further relaxation, 0.003 for the thickness and 0.000 for the mesh, which combine as √(0.000² + 0.003² + 0.000²) = 0.003 (rounded up to 0.01). The error bars cover further relaxation, the thickness and the mesh. They don't cover the functional's own error.

The least work that parts the crystal along (001) is that of making two faces, 2γ = 1.296 J/m². A real crack takes more.

### Other orderings of this polymorph

Each of these is ranked in the same way, and the faces below are calculated in DFT. Its indices refer to its own conventional cell, so they needn't name the same plane.

#### F1-4

It stands for 11% of the weight, and its P1 cell has a = 6.158, b = 8.286 and c = 11.293 Å, α = 95.5°, β = 98.1° and γ = 90.0°. In PET-MAD its faces have (001) 0.614, (010) 0.625, (1 0 −1) 0.635, (101) 0.637, (011) 0.665, (100) 0.770, (2 0 −1) 0.779, (0 1 −1) 0.836, (1 −1 0) 0.986, (110) 0.987 and (0 1 −2) 0.992 J/m².

##### The (001) face of F1-4

The slab has 60 atoms in 1 repeat of the crystal, and as cut is 11.1 Å thick between its outermost atoms, with 14.3 Å of vacuum. Its surface cell is 6.158 by 8.286 Å at 90.0°, with an area of 51.03 Å², and its k-mesh is 3×2×1. The cut breaks 12 Li–O bonds in each surface cell. For speed the projectors are applied in real space, here and in the crystal's run. Its two sides differ, so a dipole correction is applied, and the energy is the mean of the two. The 24 atoms nearest the middle are held.

The crystal itself is calculated first, in a cell with the same surface vectors and a 3×2×2 mesh, so that errors of the mesh cancel. VASP printed:

```
  FREE ENERGIE OF THE ION-ELECTRON SYSTEM (eV)
  ---------------------------------------------------
  free  energy   TOTEN  =      -425.84552426 eV

  energy  without entropy=     -425.84552426  energy(sigma->0) =     -425.84552426

 POSITION                                       TOTAL-FORCE (eV/Angst)
 -----------------------------------------------------------------------------------
      3.78846      2.10366      7.81038         0.006994     -0.007727      0.014070
      3.84684      1.02704      0.66803         0.000901      0.003034     -0.007380
      1.69894      1.53536      4.16807         0.000106     -0.011284     -0.002009
      3.69457      6.07020      7.69632         0.005443      0.002171     -0.026515
      0.76990      1.01104      0.66610         0.002090      0.008569     -0.003624
      4.78414      1.53836      4.17580         0.012147     -0.013951     -0.006210
      3.75459      2.22861     10.16691         0.013600     -0.000046      0.011156
      0.62133      6.07627      7.79291        -0.001739     -0.012465     -0.013579
      0.67977      5.20691      0.56483        -0.005254      0.008805      0.027046
      2.18489      4.07045      9.31479         0.006024      0.022974      0.007028
     -0.12857      5.66352      4.18945         0.003825      0.001747     -0.002252
      0.71302      2.08290      7.71745        -0.011224      0.027134      0.013124
      3.75733      5.21332      0.56835        -0.020665      0.001209      0.012273
     -0.89063      4.06232      9.31649         0.005883      0.031607      0.006117
      2.95095      5.67035      4.19289         0.007042     -0.021819     -0.006678
      0.64045      5.96791     10.12649         0.001386     -0.003795     -0.001257
      3.33171      3.37666      2.34553        -0.000748      0.005653      0.009717
      0.22930     -0.30664      6.03292         0.000464     -0.004892      0.005288
      4.38206      7.51579      2.37038        -0.002962     -0.003837      0.000972
      3.30777     -0.27985      6.02301         0.000679     -0.000596      0.004603
      1.30033      7.50779      2.36687        -0.000815     -0.002698      0.001465
      4.36513      3.80738      5.99932        -0.001609      0.000751     -0.001364
      0.25815      3.36552      2.34298        -0.004536      0.006019      0.003626
      1.28431      3.81946      5.99595        -0.003383     -0.000112     -0.001797
      3.23363      2.60303      3.32123         0.009236      0.008079      0.015399
      0.68861      0.07641     10.55663         0.002811     -0.000137      0.004403
      3.23323      0.46275      5.02463        -0.000196      0.001748      0.002297
      2.21465      1.94385      8.95291        -0.000672      0.003253      0.007828
      3.69547      0.17138      7.13333         0.000510     -0.008293     -0.020149
      1.68270      0.41012      2.44802        -0.002376      0.003440     -0.000450
      4.75886      2.63099      5.90743         0.004349     -0.011808     -0.003870
      3.77515      2.96310      1.24208        -0.005099     -0.008581     -0.025871
      4.49919      6.74221      3.34040        -0.005013     -0.011686      0.006898
      3.76609     -0.20818     10.55903        -0.000533      0.003321      0.004247
      0.15478      0.43714      5.03439         0.000993     -0.003056      0.002037
      2.19134      6.25863      8.90724        -0.003775     -0.000935     -0.002740
      0.62255      0.14847      7.14216        -0.000695     -0.010497     -0.023801
      4.76285      0.41732      2.45505         0.001824      0.013162      0.004377
      2.99831      6.80023      5.93709         0.001037      0.004900      0.002835
      3.87489      7.12696      1.28867         0.001243     -0.005076     -0.011681
      1.41818      6.73815      3.34044        -0.001899     -0.002849      0.002826
      3.72296      4.17330     10.55703        -0.000345     -0.001011      0.003513
      1.41411      4.61075      5.03943         0.000979     -0.001871     -0.000033
     -0.91151      6.25482      8.90272         0.000250     -0.001624     -0.001008
      0.76064      4.18899      7.07491         0.005680     -0.000611      0.000254
      3.00011      4.57050      2.44329        -0.004139     -0.009371     -0.006979
     -0.08386      6.77608      5.95411        -0.000782      0.017114      0.010438
      0.79299      7.11588      1.28931        -0.000727     -0.008272     -0.003011
      0.15040      2.60561      3.32981         0.009690      0.001025      0.012139
      0.64462      4.03066     10.56215        -0.000842     -0.000430      0.001886
      4.48709      4.60067      5.04250         0.002145      0.004502     -0.007416
     -0.84398      1.93902      8.95362        -0.000251      0.000641     -0.000191
      3.83291      4.17578      7.07600        -0.002483      0.002749      0.007340
     -0.07309      4.56112      2.42511        -0.003277     -0.003944      0.001828
      1.66261      2.63604      5.89809        -0.007308     -0.002350     -0.007688
      0.71106      2.93557      1.25278        -0.006492     -0.004147     -0.011286
     -0.85351     -0.05115      9.27384        -0.000463     -0.002397     -0.003272
      3.72207      6.08927     10.18550        -0.002757      0.000831     -0.000393
      2.22580     -0.04536      9.27110        -0.001031     -0.003288     -0.003628
      0.68172      2.09592     10.23835        -0.003239      0.001017     -0.000897
 -----------------------------------------------------------------------------------
    total drift:                                0.039081      0.044998      0.065649
```

Its 60 atoms have −425.8455 eV, or −7.09743 eV each, and its largest force is 0.033 eV/Å. Those leftover forces are taken off the slab's, and the work that they do is added back to its energy, so that only the face moves the atoms.

The slab's point 1:

```
       N       E                     dE             d eps       ncg     rms          rms(c)
DAV:   1    -0.421727005009E+03   -0.42173E+03   -0.83433E+00  2232   0.186E+01    0.429E+00
DAV:   2    -0.421702300811E+03    0.24704E-01   -0.42208E-01  2440   0.314E+00    0.320E+00
DAV:   3    -0.421689658559E+03    0.12642E-01   -0.34025E-01  2616   0.243E+00    0.129E+00
DAV:   4    -0.421687014391E+03    0.26442E-02   -0.36284E-02  2416   0.730E-01    0.115E+00
DAV:   5    -0.421673705370E+03    0.13309E-01   -0.66701E-02  2416   0.119E+00    0.335E-01
DAV:   6    -0.421675724514E+03   -0.20191E-02   -0.73527E-03  2512   0.322E-01    0.234E-01
DAV:   7    -0.421675072525E+03    0.65199E-03   -0.16930E-03  2576   0.235E-01    0.875E-02
DAV:   8    -0.421675075292E+03   -0.27668E-05   -0.28192E-04  2384   0.737E-02    0.526E-02
DAV:   9    -0.421675080426E+03   -0.51347E-05   -0.77502E-05  1784   0.694E-02
   1 F= -.42167508E+03 E0= -.42167508E+03  d E =-.341045E-39

  FREE ENERGIE OF THE ION-ELECTRON SYSTEM (eV)
  ---------------------------------------------------
  free  energy   TOTEN  =      -421.67508043 eV

  energy  without entropy=     -421.67508043  energy(sigma->0) =     -421.67508043

 dipolmoment           0.000000      0.000000      0.031463 electrons x Angstroem

 POSITION                                       TOTAL-FORCE (eV/Angst)
 -----------------------------------------------------------------------------------
      5.03015      1.38142      7.58421        -0.007350      0.039699     -0.119080
      2.78206      5.54409      7.59043         0.028208      0.052898     -0.100225
      3.69457      6.07020     10.68052        -0.001076      0.036895      0.037838
      0.71302      2.08290     10.70165         0.043147     -0.010673     -0.073778
      0.62133      6.07627     10.77712        -0.048566     -0.120198     -0.038335
      3.78846      2.10366     10.79459         0.007694      0.045930      0.049982
      2.18489      4.07045     12.29900        -0.067028      0.011067      0.007471
      5.26728      4.06232     12.30069         0.058957      0.033575      0.021065
      0.64045      5.96791     13.11069         0.037045     -0.010263     -0.002291
      3.75459      2.22861     13.15111        -0.059648     -0.004247      0.008946
      5.24776      4.11854     14.67602        -0.039515     -0.036902     -0.031037
      2.16741      4.12495     14.67954        -0.074421      0.054662      0.088573
      5.33167      8.20877     14.77729         0.017060     -0.090513      0.013711
      2.25070      8.22477     14.77921         0.048351      0.063022      0.066117
      0.31415      0.58896     17.88068        -0.034178     -0.066917      0.119923
      4.24231      4.68964     17.86565         0.001096     -0.067388      0.109978
      1.28262      3.75789      8.96099        -0.017249      0.010328      0.074634
      4.32153      3.75773      8.86365        -0.034194      0.061833     -0.076045
      3.35533      7.96312      8.89023         0.063396      0.069849     -0.027466
      0.22036      7.88906      9.03654         0.015291     -0.011987      0.106845
      4.87116      2.31570     16.58416         0.042993     -0.046073      0.054514
      1.73113      2.36238     16.44874         0.037555      0.034327     -0.082205
      5.83271      6.44210     16.61232        -0.049401     -0.061234      0.039692
      2.80799      6.51126     16.48947        -0.016277     -0.001800     -0.076226
      3.52844      0.21305      7.77934        -0.005577      0.003263      0.070588
      0.31689      0.29083      7.99177        -0.006235     -0.017276      0.057789
      1.29725      4.51793      7.96297        -0.010354     -0.033697      0.051244
      4.25105      4.33661      7.76225         0.013994     -0.023910      0.091258
      1.70544      2.59626      8.87994         0.014385     -0.006547     -0.029460
      4.84323      2.62260      8.93804         0.073808     -0.014372      0.037181
      2.87606      6.80477      8.94861        -0.069344     -0.007497      0.050968
      5.97628      6.72229      8.99322        -0.005479      0.034121     -0.027798
      0.80706      4.16193     10.06011         0.006689     -0.000863     -0.057505
      3.86255      4.25637      9.91249        -0.011740     -0.005979     -0.043536
      3.67460      0.24051      9.96102         0.005781     -0.019882     -0.058434
      0.56979      0.10892     10.15278         0.011985     -0.038953     -0.099688
      5.24639      6.25482     11.88692        -0.155873     -0.018277      0.080751
      2.19134      6.25863     11.89144         0.099116      0.017388      0.006726
      2.21465      1.94385     11.93712         0.125104     -0.045847     -0.027858
      5.31393      1.93902     11.93783        -0.120858      0.005359      0.032897
      0.68861      0.07641     13.54084        -0.115003      0.006488      0.001135
      3.72296      4.17330     13.54124         0.100683      0.003954     -0.071313
      3.75987      8.07792     13.54323         0.145451      0.033382     -0.085278
      0.64462      4.03066     13.54636        -0.161931      0.005796     -0.041974
      2.11262      1.90384     15.32804         0.005501      0.008137      0.033896
      5.25899      1.75058     15.54126         0.016406      0.023499      0.036755
      2.33937      6.08028     15.39454         0.016121      0.013013      0.049324
      5.40517      5.94106     15.55288        -0.011553      0.022155      0.030839
      4.36945      3.45832     16.48460        -0.059788     -0.006878     -0.049177
      1.33749      3.53068     16.52241        -0.008858     -0.032891      0.027403
      0.18083      7.59086     16.55590         0.063228     -0.001906     -0.075964
      3.24887      7.66900     16.54349         0.012471     -0.009501      0.015436
      1.78195      1.63190     17.46763         0.005923      0.042589     -0.047635
      4.99345      1.79248     17.70989        -0.009531      0.016615     -0.081441
      2.79584      5.78195     17.50776        -0.007052      0.037210     -0.063389
      5.74830      5.85927     17.70862         0.013856      0.043658     -0.072125
      2.21959      8.24075     12.25530        -0.122670     -0.000777      0.027612
      5.29818      8.23495     12.25804         0.157173     -0.011461     -0.027020
      3.72207      6.08927     13.16971        -0.122708     -0.001184      0.050812
      0.68172      2.09592     13.22255         0.164990     -0.004813      0.034381
 -----------------------------------------------------------------------------------
    total drift:                               -0.071236     -0.065788      0.083751
```

The slab's point 2, which is its lowest:

```
       N       E                     dE             d eps       ncg     rms          rms(c)
DAV:   1    -0.420784773890E+03   -0.42078E+03   -0.24690E+02  2020   0.543E+01    0.274E+00
DAV:   2    -0.421660906929E+03   -0.87613E+00   -0.89215E+00  2280   0.140E+01    0.182E+00
DAV:   3    -0.421680128941E+03   -0.19222E-01   -0.16727E-01  2520   0.156E+00    0.150E+00
DAV:   4    -0.421686804788E+03   -0.66758E-02   -0.39967E-02  2344   0.901E-01    0.482E-01
DAV:   5    -0.421691277462E+03   -0.44727E-02   -0.13422E-02  2436   0.399E-01    0.274E-01
DAV:   6    -0.421690976612E+03    0.30085E-03   -0.32121E-03  2528   0.309E-01    0.128E-01
DAV:   7    -0.421691150069E+03   -0.17346E-03   -0.46600E-04  2264   0.152E-01    0.981E-02
DAV:   8    -0.421691684489E+03   -0.53442E-03   -0.50370E-04  2208   0.923E-02    0.360E-02
DAV:   9    -0.421691775841E+03   -0.91352E-04   -0.10920E-04  2256   0.774E-02    0.142E-02
DAV:  10    -0.421692121102E+03   -0.34526E-03   -0.51828E-05  1680   0.253E-02    0.138E-02
DAV:  11    -0.421692415994E+03   -0.29489E-03   -0.10749E-05  1496   0.189E-02    0.117E-02
DAV:  12    -0.421693029562E+03   -0.61357E-03   -0.10356E-04  1672   0.265E-02    0.930E-03
DAV:  13    -0.421693207476E+03   -0.17791E-03   -0.19259E-05  1592   0.177E-02    0.771E-03
DAV:  14    -0.421693314579E+03   -0.10710E-03   -0.26641E-05  1560   0.203E-02    0.513E-03
DAV:  15    -0.421693343208E+03   -0.28628E-04   -0.10266E-05  1512   0.159E-02    0.369E-03
DAV:  16    -0.421693358882E+03   -0.15674E-04   -0.70228E-06  1384   0.110E-02
   1 F= -.42169336E+03 E0= -.42169336E+03  d E =-.633453E-17

  FREE ENERGIE OF THE ION-ELECTRON SYSTEM (eV)
  ---------------------------------------------------
  free  energy   TOTEN  =      -421.69335888 eV

  energy  without entropy=     -421.69335888  energy(sigma->0) =     -421.69335888

 dipolmoment           0.000000      0.000000      0.023700 electrons x Angstroem

 POSITION                                       TOTAL-FORCE (eV/Angst)
 -----------------------------------------------------------------------------------
      5.02971      1.41995      7.54294        -0.004281     -0.004483      0.000898
      2.79099      5.59006      7.56474        -0.002110     -0.033242      0.009673
      3.69457      6.07020     10.68052        -0.009618      0.061642      0.011752
      0.71302      2.08290     10.70165         0.047404     -0.006634     -0.081055
      0.62133      6.07627     10.77712        -0.042207     -0.104525     -0.047113
      3.78846      2.10366     10.79459         0.009913      0.083589      0.030765
      2.18489      4.07045     12.29900        -0.071435      0.011437      0.004301
      5.26728      4.06232     12.30069         0.062025      0.034591      0.021129
      0.64045      5.96791     13.11069         0.040062     -0.007804     -0.003123
      3.75459      2.22861     13.15111        -0.069425     -0.004346      0.006127
      5.24776      4.11854     14.67602        -0.047845     -0.056097     -0.020208
      2.16741      4.12495     14.67954        -0.063312      0.048632      0.088240
      5.33167      8.20877     14.77729         0.023010     -0.092107      0.015377
      2.25070      8.22477     14.77921         0.044534      0.074194      0.054442
      0.30365      0.54719     17.91167        -0.019063      0.018050     -0.021700
      4.23579      4.65976     17.89722         0.028801      0.002606     -0.015074
      1.30462      3.76931      8.97503        -0.007201     -0.002307      0.008941
      4.33680      3.78423      8.84558         0.003616      0.002746      0.005140
      3.36230      7.99131      8.88445         0.007204      0.004611      0.009490
      0.21809      7.90058      9.04627         0.006951     -0.004921      0.018016
      4.88252      2.30310     16.59411        -0.003368      0.004245     -0.002539
      1.73481      2.35528     16.43809         0.005668      0.006085      0.020437
      5.83382      6.43173     16.60877        -0.004885     -0.010762      0.007178
      2.82289      6.50859     16.47055        -0.005924     -0.001673     -0.007142
      3.52724      0.24295      7.77375         0.013327      0.011331      0.000544
      0.30071      0.31916      8.01261        -0.007779      0.012843     -0.003115
      1.32326      4.53751      7.98414         0.004836      0.004973     -0.003560
      4.26068      4.36895      7.74892        -0.006183      0.016749     -0.011618
      1.73314      2.60998      8.88637        -0.001064     -0.001421     -0.009215
      4.87981      2.65767      8.91558         0.013753     -0.017561     -0.010939
      2.86502      6.83917      8.94687        -0.000788     -0.004201     -0.003113
      5.96938      6.73593      8.98868        -0.001212      0.020991      0.010296
      0.81734      4.16320     10.07125         0.015105     -0.000721     -0.005759
      3.86603      4.26975      9.89446         0.000641      0.003135      0.001426
      3.70290      0.26117      9.95113         0.001721     -0.010510     -0.022518
      0.58895      0.10157     10.16199        -0.008185     -0.014521     -0.032889
      5.24639      6.25482     11.88692        -0.156059     -0.015675      0.070944
      2.19134      6.25863     11.89144         0.117707      0.020698      0.004532
      2.21465      1.94385     11.93712         0.136483     -0.046967     -0.025781
      5.31393      1.93902     11.93783        -0.120828      0.011897      0.021629
      0.68861      0.07641     13.54084        -0.115203      0.014215      0.005960
      3.72296      4.17330     13.54124         0.115561     -0.003623     -0.075133
      3.75987      8.07792     13.54323         0.161449      0.047327     -0.095516
      0.64462      4.03066     13.54636        -0.162898      0.003475     -0.026379
      2.13713      1.91463     15.31946        -0.012429     -0.010287     -0.025636
      5.29520      1.74880     15.55586        -0.005753     -0.004892     -0.002610
      2.34609      6.08511     15.37825         0.008899     -0.003909     -0.008912
      5.39637      5.93349     15.55366         0.000796     -0.007555     -0.000654
      4.36708      3.44054     16.49254        -0.000638     -0.003001      0.001424
      1.34473      3.52388     16.52759        -0.002355     -0.009014     -0.012858
      0.20618      7.57076     16.54549         0.003278      0.009188      0.002192
      3.27180      7.66311     16.52931         0.011042      0.016373      0.008359
      1.76081      1.60650     17.44352         0.001909     -0.009027      0.016740
      4.98993      1.77301     17.71726         0.007951     -0.010942      0.008180
      2.80944      5.77575     17.48501         0.001412     -0.017959      0.013491
      5.73893      5.85784     17.70841        -0.005975     -0.008460     -0.000148
      2.21959      8.24075     12.25530        -0.133196      0.000412      0.037636
      5.29818      8.23495     12.25804         0.157969     -0.009618     -0.017209
      3.72207      6.08927     13.16971        -0.131094      0.000232      0.055741
      0.68172      2.09592     13.22255         0.169284     -0.007504      0.020518
 -----------------------------------------------------------------------------------
    total drift:                               -0.087786     -0.070151      0.054035
```

The whole job in r²SCAN+rVV10, with the crystal's run, took 32 minutes on a machine with 16 CPU cores. For each point the relaxation's driver returned the following. Its force is the largest on a free atom, after the crystal's are taken off.

| Point | Energy (eV) | Work added back (eV) | Largest force (eV/Å) | Surface energy (J/m²) | Expected further fall (J/m²) | Electronic cycles |
| --- | --- | --- | --- | --- | --- | --- |
| 1 | −421.6751 | 0.0098 | 0.140 | 0.6563 | 0.0032 | 9 |
| 2 | −421.6934 | 0.0079 | 0.038 | 0.6531 | 0.0002 | 16 |

At the lowest point, γ = (E_slab + W − N e_crystal)/2A = (−421.6934 + (0.0079) − 60 × (−7.09743))/(2 × 51.03) = 0.04076 eV/Å², or 0.653 J/m². PET-MAD gave 0.614. The largest force on a held atom is 0.19 eV/Å. The relaxation ends here, since the forces on free atoms are under 0.04 eV/Å.

To test the thickness, the same cut is relaxed in PET-MAD with more repeats and a deeper skin of free atoms, in the cut's own symmetry. It returned:

| Atoms | Thickness (Å) | Energy (eV) | Crystal's energy per atom (eV) | γ (J/m²) |
| --- | --- | --- | --- | --- |
| 60 | 11.14 | −376.2993 | −6.336837 | 0.6140 |
| 120 | 22.27 | −756.5302 | −6.336837 | 0.6108 |
| 180 | 33.39 | −1136.7408 | −6.336837 | 0.6107 |

Once relaxed it has Li and O outermost. The atom that moved most is Li 1, by 0.47 Å. The atoms are numbered in the order of VASP's output. In the table x and y lie in the face and z is the height above the slab's middle, all in Å. The move is from the atom's place in the crystal, and a positive outward move is away from the middle. Neighbours are counted out to the bonds' cutoffs.

| Atom | x | y | z | Move | Outward | Neighbours in the crystal, as cut and relaxed |
| --- | --- | --- | --- | --- | --- | --- |
| Li 1 | 5.030 | 1.420 | −5.187 | 0.470 | −0.383 | 6, 3, 3 |
| Li 2 | 2.791 | 5.590 | −5.166 | 0.427 | −0.388 | 6, 3, 3 |
| Li 3 | 3.695 | 6.070 | −2.050 | held |  | 5, 5, 4 |
| Li 4 | 0.713 | 2.083 | −2.029 | held |  | 5, 5, 5 |
| Li 5 | 0.621 | 6.076 | −1.953 | held |  | 5, 5, 5 |
| Li 6 | 3.788 | 2.104 | −1.936 | held |  | 5, 5, 5 |
| Li 7 | 2.185 | 4.070 | −0.431 | held |  | 4, 4, 4 |
| Li 8 | 5.267 | 4.062 | −0.430 | held |  | 4, 4, 4 |
| Li 9 | 0.640 | 5.968 | 0.380 | held |  | 4, 4, 4 |
| Li 10 | 3.755 | 2.229 | 0.421 | held |  | 4, 4, 4 |
| Li 11 | 5.248 | 4.119 | 1.946 | held |  | 5, 5, 5 |
| Li 12 | 2.167 | 4.125 | 1.949 | held |  | 5, 5, 5 |
| Li 13 | 5.332 | 8.209 | 2.047 | held |  | 5, 5, 5 |
| Li 14 | 2.251 | 8.225 | 2.049 | held |  | 5, 5, 5 |
| Li 15 | 0.304 | 0.547 | 5.181 | 0.428 | −0.368 | 6, 3, 3 |
| Li 16 | 4.236 | 4.660 | 5.167 | 0.460 | −0.403 | 6, 3, 3 |
| N 17 | 1.305 | 3.769 | −3.755 | 0.054 | +0.005 | 3, 3, 3 |
| N 18 | 4.337 | 3.784 | −3.885 | 0.143 | +0.138 | 3, 3, 3 |
| N 19 | 3.362 | 7.991 | −3.846 | 0.138 | +0.123 | 3, 3, 3 |
| N 20 | 0.218 | 7.901 | −3.684 | 0.084 | −0.029 | 3, 3, 3 |
| N 21 | 4.883 | 2.303 | 3.864 | 0.153 | +0.140 | 3, 3, 3 |
| N 22 | 1.735 | 2.355 | 3.708 | 0.070 | −0.019 | 3, 3, 3 |
| N 23 | 5.834 | 6.432 | 3.878 | 0.136 | +0.131 | 3, 3, 3 |
| N 24 | 2.823 | 6.509 | 3.740 | 0.087 | −0.011 | 3, 3, 3 |
| O 25 | 3.527 | 0.243 | −4.957 | 0.436 | +0.235 | 3, 2, 2 |
| O 26 | 0.301 | 0.319 | −4.718 | 0.188 | +0.006 | 3, 2, 2 |
| O 27 | 1.323 | 4.538 | −4.746 | 0.123 | +0.039 | 3, 2, 2 |
| O 28 | 4.261 | 4.369 | −4.981 | 0.427 | +0.278 | 3, 2, 2 |
| O 29 | 1.733 | 2.610 | −3.844 | 0.075 | −0.004 | 3, 2, 2 |
| O 30 | 4.880 | 2.658 | −3.815 | 0.126 | −0.024 | 3, 3, 3 |
| O 31 | 2.865 | 6.839 | −3.783 | 0.141 | −0.026 | 3, 3, 3 |
| O 32 | 5.969 | 6.736 | −3.742 | 0.123 | −0.050 | 3, 2, 2 |
| O 33 | 0.817 | 4.163 | −2.659 | 0.063 | −0.012 | 3, 3, 3 |
| O 34 | 3.866 | 4.270 | −2.836 | 0.193 | +0.166 | 3, 3, 3 |
| O 35 | 3.703 | 0.261 | −2.779 | 0.189 | +0.166 | 3, 3, 2 |
| O 36 | 0.589 | 0.102 | −2.568 | 0.068 | −0.036 | 3, 3, 3 |
| O 37 | 5.246 | 6.255 | −0.843 | held |  | 6, 6, 6 |
| O 38 | 2.191 | 6.259 | −0.839 | held |  | 6, 6, 6 |
| O 39 | 2.215 | 1.944 | −0.793 | held |  | 6, 6, 6 |
| O 40 | 5.314 | 1.939 | −0.792 | held |  | 6, 6, 6 |
| O 41 | 0.689 | 0.076 | 0.811 | held |  | 6, 6, 6 |
| O 42 | 3.723 | 4.173 | 0.811 | held |  | 6, 6, 6 |
| O 43 | 3.760 | 8.078 | 0.813 | held |  | 6, 6, 6 |
| O 44 | 0.645 | 4.031 | 0.816 | held |  | 6, 6, 6 |
| O 45 | 2.137 | 1.915 | 2.589 | 0.071 | −0.034 | 3, 3, 3 |
| O 46 | 5.295 | 1.749 | 2.826 | 0.216 | +0.192 | 3, 3, 3 |
| O 47 | 2.346 | 6.085 | 2.648 | 0.080 | −0.022 | 3, 3, 3 |
| O 48 | 5.396 | 5.933 | 2.823 | 0.183 | +0.153 | 3, 3, 3 |
| O 49 | 4.367 | 3.441 | 3.762 | 0.139 | −0.044 | 3, 3, 3 |
| O 50 | 1.345 | 3.524 | 3.797 | 0.082 | −0.027 | 3, 2, 2 |
| O 51 | 0.206 | 7.571 | 3.815 | 0.126 | −0.014 | 3, 3, 3 |
| O 52 | 3.272 | 7.663 | 3.799 | 0.121 | −0.037 | 3, 2, 2 |
| O 53 | 1.761 | 1.607 | 4.713 | 0.149 | +0.011 | 3, 2, 2 |
| O 54 | 4.990 | 1.773 | 4.987 | 0.464 | +0.276 | 3, 2, 2 |
| O 55 | 2.809 | 5.776 | 4.755 | 0.161 | +0.033 | 3, 2, 2 |
| O 56 | 5.739 | 5.858 | 4.978 | 0.413 | +0.257 | 3, 2, 2 |
| Mg 57 | 2.220 | 8.241 | −0.475 | held |  | 4, 4, 4 |
| Mg 58 | 5.298 | 8.235 | −0.472 | held |  | 4, 4, 4 |
| Mg 59 | 3.722 | 6.089 | 0.439 | held |  | 4, 4, 4 |
| Mg 60 | 0.682 | 2.096 | 0.492 | held |  | 4, 4, 4 |

These are the cut slab's bonds that have an atom within 2 Å of the outermost ones, with the same pairs of atoms after relaxing.

| Bond | Count | Mean and range as cut (Å) | Relaxed (Å) |
| --- | --- | --- | --- |
| Li–O | 20 | 2.080 (2.03 to 2.20) | 1.980 (1.85 to 2.24) |
| N–O | 24 | 1.250 (1.24 to 1.26) | 1.251 (1.23 to 1.27) |

Over the orderings F1-1 and F1-4, which stand for 99% of the weight at 300 K, the lowest face in DFT averages 0.65 J/m², with a spread of 0.00. The weighted mean is (0.877 × 0.648 + 0.113 × 0.653)/0.990 = 0.649 J/m².

### Result

The one face calculated in r²SCAN+rVV10, (001), has 0.65 ± 0.01 J/m², with Li and O outermost. Its cut breaks 12 Li–O bonds in each surface cell. Making two such faces takes 2γ = 1.30 J/m², or 81 meV/Å². PET-MAD gives 0.61 for it. The error bars cover further relaxation, the thickness and the mesh. They don't cover the functional's own error. In PET-MAD the 11 faces run from 0.61 to 1.05 J/m².

By PET-MAD's energies the equilibrium crystal has the most area on (010) (26% of its area), (101) (23%) and (001) (20%), with a mean of 0.63 J/m².

### Limits

The faces are clean, in vacuum and at 0 K, and have the crystal's own composition. A rearrangement that one shake missed, a reconstruction in a larger cell, another termination or adsorbed molecules could lower them. In PET-MAD an atom moves over 2 Å on (1 −1 0), which may be a reaction. DFT didn't check that, and the ranking depends on it.

## Dopants and hydrogen in polymorph F1 of Li₄MgN₂O₈

### The set-up

A dopant is useful if it takes a site as an ion of another charge, and leaves its spare electron or hole in a band. For each of the crystal's ions, the ion of one charge more or less that is nearest to it in tabulated radius, from a list of common dopants, was tried where one was near enough. Hydrogen, which gets into most crystals, was put between the sites.

The supercell of 120 atoms, the settings of VASP's r²SCAN+rVV10, the formation energy and the crystal's chemical potentials are those of the native point defects. There the perfect cell's energy was −792.0967 eV, and HSE06's band edges gave E_v = 0.888 eV and a gap of 3.01 eV.

### The dopants' chemical potentials

Each dopant is as rich as it can be without forming its pure element, or one of a few of its binaries with the crystal's elements. Unlike the crystal's own competing phases, these keep their calculated energies. Its other compounds weren't calculated, and any that form first would raise its formation energy, so these values favour dissolving it. The transition levels don't depend on that. A substitute was tried ionised and neutral, and with one more carrier if the neutral one kept its first, since two carriers together can be cheaper than one.

VASP's last line for each pure dopant is this, with the cell that it's for.

```
Zn2     1 F= -.17124987E+02 E0= -.17124525E+02  d E =-.922904E-03
Sc2     1 F= -.22176617E+02 E0= -.22167496E+02  d E =-.182422E-01
Cu1     1 F= -.10534653E+02 E0= -.10533900E+02  d E =-.150735E-02
F4      1 F= -.11426469E+02 E0= -.11426469E+02  d E =-.148604E-58
Si2     1 F= -.17405182E+02 E0= -.17405182E+02  d E =-.170225E-09
H2      1 F= -.68199768E+01 E0= -.68199768E+01  d E =-.303716E-40
```

So for each atom they have −8.5623 eV for Zn, −11.0837 eV for Sc, −10.5339 eV for Cu, −2.8566 eV for F, −8.7026 eV for Si and −3.4100 eV for H.

For the binaries it printed these.

```
Zn2O2       1 F= -.35275505E+02 E0= -.35275505E+02  d E =-.483123E-12
Sc4O6       1 F= -.11761261E+03 E0= -.11761261E+03  d E =-.346371E-43
O2Cu4       1 F= -.56559491E+02 E0= -.56559491E+02  d E =-.189100E-21
Cu8O6       1 F= -.12789606E+03 E0= -.12789177E+03  d E =-.859189E-02  mag=     3.8830
Cu2O2       1 F= -.35637495E+02 E0= -.35635676E+02  d E =-.363773E-02  mag=     1.8505
Li1F1       1 F= -.11554531E+02 E0= -.11554531E+02  d E =-.857378E-76
Mg2F4       1 F= -.42684270E+02 E0= -.42684270E+02  d E =-.179297E-44
Si3O6       1 F= -.88068474E+02 E0= -.88068474E+02  d E =-.595657E-55
Li1H1       1 F= -.66865095E+01 E0= -.66865095E+01  d E =-.843272E-20
Mg2H4       1 F= -.23366124E+02 E0= -.23366124E+02  d E =-.256012E-26
H12N4       1 F= -.82471765E+02 E0= -.82471765E+02  d E =-.124775E-30
H8O4        1 F= -.62948290E+02 E0= -.62948290E+02  d E =-.252771E-42
```

A binary D_m X_n with a formation energy ΔH from the pure elements allows at most Δμ(D) = (ΔH − n Δμ(X))/m.

| Binary | ΔH (eV for its formula) | Most Δμ of the dopant, O-rich (eV) | Most Δμ of the dopant, O-poor (eV) |
|---|---|---|---|
| ZnO | −3.40 | −3.12 | −2.48 |
| Sc₂O₃ | −19.61 | −9.38 | −8.43 |
| Cu₂O | −1.54 | −0.63 | −0.31 |
| Cu₄O₃ | −4.78 | −0.98 | −0.51 |
| CuO | −1.61 | −1.32 | −0.69 |
| LiF | −6.38 | −3.55 | −3.86 |
| MgF₂ | −11.60 | −2.90 | −3.22 |
| SiO₂ | −9.30 | −8.73 | −7.46 |
| LiH | −0.96 | 1.88 | 1.56 |
| MgH₂ | −0.84 | 2.48 | 2.17 |
| H₃N | −1.47 | 0.02 | −0.51 |
| H₂O | −3.24 | −1.48 | −1.16 |

The lowest limit counts, and the pure element's is 0.

| Dopant | Δμ, O-rich (eV) | Δμ, O-poor (eV) |
|---|---|---|
| Zn | −3.12, by ZnO | −2.48, by ZnO |
| Sc | −9.38, by Sc₂O₃ | −8.43, by Sc₂O₃ |
| Cu | −1.32, by CuO | −0.69, by CuO |
| F | −3.55, by LiF | −3.86, by LiF |
| Si | −8.73, by SiO₂ | −7.46, by SiO₂ |
| H | −1.48, by H₂O | −1.16, by H₂O |

### Choosing each dopant's site

Each was first relaxed on every distinct site, neutral, in the potential PET-MAD, which returned these energies in eV. A star marks a relaxation that hadn't ended. An element's distinct sites are numbered, and so are the voids between the atoms, the widest first.

| Dopant | Sites |
|---|---|
| Zn-on-Li substitute | Li1 −750.900; Li2 −750.907; Li3 −751.719; Li4 −749.330; Li5 −750.992; Li6 −749.331; Li7 −751.731; Li8 −751.001 |
| Sc-on-Mg substitute | Mg1 −759.373; Mg2 −759.361 |
| Cu-on-Mg substitute | Mg1 −750.742; Mg2 −750.737 |
| F-on-O substitute | O1 −749.396; O2 −751.539; O3 −749.072; O4 −751.536; O5 −749.756; O6 −749.131; O7 −749.170; O8 −749.769; O9 −749.381; O10 −751.539; O11 −749.795; O12 −749.201; O13 −751.533; O14 −749.181; O15 −749.263*; O16 −749.778 |
| Si-on-N substitute | N1 −754.553; N2 −754.518; N3 −754.512; N4 −754.503 |
| H interstitial | void 1 −757.220; void 2 −757.296; void 3 −757.215; void 4 −752.905*; void 5 −755.765*; void 6 −757.297; void 7 −755.031; void 8 −755.012 |

Together these 40 relaxations took 3 min of wall time on 60 CPU cores.

### The dopants, one by one

Each cell's orbitals, correction and error bar are found as for the native defects.

#### The Zn-on-Li substitute, on site Li7

##### Charge +1

VASP printed this energy after each step of the relaxation, in eV, and then these last iterations.

```
   1 F= -.79991794E+03 E0= -.79991794E+03  d E =-.156814E-21
   1 F= -.79938942E+03 E0= -.79938942E+03  d E =-.799389E+03
   2 F= -.80034124E+03 E0= -.80034124E+03  d E =-.800341E+03
   3 F= -.79944050E+03 E0= -.79944050E+03  d E =-.799440E+03
   4 F= -.80048860E+03 E0= -.80048860E+03  d E =-.800489E+03
   5 F= -.80010239E+03 E0= -.80010239E+03  d E =-.800102E+03
   6 F= -.80053713E+03 E0= -.80053713E+03  d E =-.800537E+03
   7 F= -.80030637E+03 E0= -.80030637E+03  d E =-.800306E+03
   8 F= -.80061645E+03 E0= -.80061645E+03  d E =-.800616E+03
   9 F= -.80046716E+03 E0= -.80046716E+03  d E =-.800467E+03
  10 F= -.80064254E+03 E0= -.80064254E+03  d E =-.800643E+03
  11 F= -.80058880E+03 E0= -.80058880E+03  d E =-.800589E+03
  12 F= -.80065256E+03 E0= -.80065256E+03  d E =-.800653E+03
  13 F= -.80062537E+03 E0= -.80062537E+03  d E =-.800625E+03
  14 F= -.80064857E+03 E0= -.80064857E+03  d E =-.800649E+03
  15 F= -.80064573E+03 E0= -.80064573E+03  d E =-.800646E+03
  16 F= -.80062170E+03 E0= -.80062170E+03  d E =-.800622E+03
  17 F= -.80064610E+03 E0= -.80064610E+03  d E =-.800646E+03
  18 F= -.80063098E+03 E0= -.80063098E+03  d E =-.800631E+03
  19 F= -.80063386E+03 E0= -.80063386E+03  d E =-.800634E+03
   1 F= -.80063380E+03 E0= -.80063380E+03  d E =-.127606E-39
   1 F= -.80065255E+03 E0= -.80065255E+03  d E =-.744221E-36

       N       E                     dE             d eps       ncg     rms          rms(c)
...
DAV:   3    -0.800645964195E+03    0.27468E+00   -0.86368E-01   568   0.251E+00    0.755E-01
DAV:   4    -0.800653912653E+03   -0.79485E-02   -0.22504E-01   660   0.125E+00    0.396E-01
DAV:   5    -0.800653401696E+03    0.51096E-03   -0.20028E-02   656   0.418E-01    0.226E-01
DAV:   6    -0.800653029031E+03    0.37266E-03   -0.33043E-03   680   0.212E-01    0.155E-01
DAV:   7    -0.800652666312E+03    0.36272E-03   -0.80557E-04   424   0.104E-01    0.665E-02
DAV:   8    -0.800652554560E+03    0.11175E-03   -0.11290E-03   488   0.133E-01
   1 F= -.80065255E+03 E0= -.80065255E+03  d E =-.744221E-36

  free  energy   TOTEN  =      -800.65255456 eV
  energy  without entropy=     -800.65255456  energy(sigma->0) =     -800.65255456
```

At this charge every ion could keep its nominal one. It started from the perfect crystal's positions, slightly shaken. In 22 steps F fell by 0.73 eV, E0 ended at −800.6526 eV, and the largest force ended at 0.315 eV/Å. Its electrons are even in number, and this run had no unpaired spins. The relaxation and the second sampling of k took 21 min of wall time on 16 CPU cores.

Its atoms are Li 1 to 31, N 32 to 47, O 48 to 111, Mg 112 to 119 and Zn 120. These are the relaxed atoms nearest to the defect, and any others that moved far.

| Atom | From the defect (Å) | Offset x, y, z (Å) | Moved (Å) |
|---|---|---|---|
| Zn120 (the defect's) | 0.00 | 0.00 0.00 0.00 | 0.01 |
| O73 | 2.00 | 1.56 −0.10 1.25 | 0.02 |
| O65 | 2.00 | −1.56 0.09 1.25 | 0.01 |
| O51 | 2.06 | −0.06 2.02 −0.36 | 0.14 |
| O59 | 2.08 | 0.02 −2.04 −0.37 | 0.13 |
| Li14 | 2.49 | 0.02 0.00 2.49 | 0.13 |
| O68 | 2.67 | 1.49 −0.14 −2.22 | 0.02 |
| O76 | 2.77 | −1.66 −0.15 −2.22 | 0.04 |
| Li12 | 2.80 | 1.56 2.14 0.90 | 0.12 |
| Mg115 | 2.80 | 1.59 −2.10 0.95 | 0.08 |
| Mg113 | 2.81 | −1.64 2.07 0.95 | 0.08 |
| Li5 | 2.84 | −1.61 −2.16 0.90 | 0.11 |
| Li13 | 2.97 | 1.52 2.04 −1.53 | 0.05 |
| Li6 | 3.00 | −1.56 −2.06 −1.53 | 0.05 |

VASP's levels round the last filled one were these, in eV.

```
 k-point     1 :       0.2300   -0.2300    0.2920
  band No.  band energies     occupation
    256       1.3252      2.00000
    257       1.3532      2.00000
    258       1.3749      2.00000
    259       1.3950      2.00000
    260       1.4726      2.00000
    261       1.6063      2.00000
    262       3.5037      0.00000
    263       3.5901      0.00000
    264       3.6615      0.00000
    265       3.6694      0.00000
    266       3.6904      0.00000
    267       3.7032      0.00000
```

The mean potential at the atoms differs from the perfect cell's so that −0.020 eV is added to each, and the perfect cell's highest filled level, 1.626 eV, is taken away. The shares are from VASP's projections on the atoms.

| Band | Level (eV) | Filling | Atoms spanned | Largest shares |
|---|---|---|---|---|
| 261 | −0.04 | 1.00 | 17 | O89 8%, O49 8%, O83 8% |
| 262 | 1.86 | 0.00 | 44.8 | N41 5%, N35 5%, N36 5% |

VASP's potentials at the atoms were these, in eV.

```
       1 -27.2058       2 -27.0497       3 -26.7876       4 -28.4015       5 -26.9665
       6 -27.1102       7 -26.9755       8 -28.4257       9 -27.1717      10 -27.1825
      11 -28.4079      12 -26.9545      13 -27.1248      14 -27.4477      15 -28.4261
      16 -26.9978      17 -27.0301      18 -26.8758      19 -28.4535      20 -26.8027
      21 -26.8523      22 -27.0317      23 -28.3848      24 -26.9495      25 -27.1900
      26 -26.7429      27 -28.4016      28 -26.7723      29 -26.8365      30 -26.7687
      31 -28.4091      32 -76.8783      33 -76.8410      34 -76.8530      35 -76.8677
      36 -76.8733      37 -76.8522      38 -76.8331      39 -76.8582      40 -76.7786
      41 -76.8642      42 -76.7983      43 -76.8578      44 -76.8051      45 -76.7818
      46 -76.8825      47 -76.7684      48 -78.5742      49 -73.9564      50 -78.5966
      51 -74.7202      52 -78.6740      53 -78.5961      54 -78.6719      55 -78.6731
      56 -78.5736      57 -74.0126      58 -78.5600      59 -74.6845      60 -78.6354
      61 -78.5759      62 -78.6503      63 -78.6427      64 -78.6163      65 -74.6666
      66 -78.6059      67 -73.9612      68 -78.6894      69 -78.6795      70 -78.6459
      71 -78.6914      72 -78.5681      73 -74.6718      74 -78.6137      75 -73.9174
      76 -78.6543      77 -78.6334      78 -78.6419      79 -78.6284      80 -78.5004
      81 -73.9740      82 -78.6349      83 -73.8378      84 -78.6673      85 -78.6774
      86 -78.5802      87 -78.5777      88 -78.5276      89 -73.9537      90 -78.5931
      91 -73.8469      92 -78.6546      93 -78.6437      94 -78.6792      95 -78.5926
      96 -78.5667      97 -73.8755      98 -78.4927      99 -73.9096     100 -78.5738
     101 -78.5552     102 -78.6220     103 -78.6232     104 -78.6217     105 -73.8468
     106 -78.5331     107 -73.9597     108 -78.5831     109 -78.6643     110 -78.5535
     111 -78.6903     112 -39.8025     113 -39.6949     114 -39.5221     115 -39.6866
     116 -39.7460     117 -39.4249     118 -39.5268     119 -39.3987     120 -40.5300
```

The point-charge model gives +0.250 eV for the images. Beyond 5.15 Å the 60 far atoms' potentials differ from the model's by −0.010 V, with a scatter of 0.038 V. So E_corr = 0.250 − (+1)(−0.010) = +0.260 eV.

E_defect − E_perfect = −800.6526 − (−792.0967) = −8.556 eV.

With the second sampling of k the same atoms gave this.

```
   1 F= -.80066245E+03 E0= -.80066245E+03  d E =-.224661E-15
```

There the difference is −800.6625 − (−792.1064) = −8.556 eV. The error bar is √(0.000² + 0.038² + 0.006²), which is rounded to 0.04 eV.

Against the pure elements, with E_F = 0, E_f = −8.556 + (0.260) + (−2.321) − (−8.562) + (+1)(0.888) = −1.17 ± 0.04 eV. It becomes −1.17 + (−2.83) − (−3.12) = −0.88 eV when O-rich and −1.17 + (−2.51) − (−2.48) = −1.20 eV when O-poor.

##### Charge 0

VASP printed this energy after each step of the relaxation, in eV, and then these last iterations.

```
   1 F= -.79659291E+03 E0= -.79659289E+03  d E =-.325396E-04  mag=     0.9996
   1 F= -.79657979E+03 E0= -.79657974E+03  d E =-.796580E+03  mag=     1.0000
   2 F= -.79668102E+03 E0= -.79668098E+03  d E =-.796681E+03  mag=     1.0001
   3 F= -.79544321E+03 E0= -.79544315E+03  d E =-.795443E+03  mag=     0.9996
   4 F= -.79693151E+03 E0= -.79693147E+03  d E =-.796932E+03  mag=     0.9998
   5 F= -.79611333E+03 E0= -.79611328E+03  d E =-.796113E+03  mag=     1.0000
   6 F= -.79706245E+03 E0= -.79706241E+03  d E =-.797062E+03  mag=     0.9999
   7 F= -.79675560E+03 E0= -.79675554E+03  d E =-.796756E+03  mag=     1.0000
   8 F= -.79712151E+03 E0= -.79712147E+03  d E =-.797122E+03  mag=     1.0000
   9 F= -.79696065E+03 E0= -.79696060E+03  d E =-.796961E+03  mag=     1.0000
  10 F= -.79716416E+03 E0= -.79716412E+03  d E =-.797164E+03  mag=     1.0000
  11 F= -.79712368E+03 E0= -.79712363E+03  d E =-.797124E+03  mag=     1.0000
  12 F= -.79716854E+03 E0= -.79716849E+03  d E =-.797169E+03  mag=     1.0000
  13 F= -.79713024E+03 E0= -.79713020E+03  d E =-.797130E+03  mag=     1.0000
  14 F= -.79718355E+03 E0= -.79718350E+03  d E =-.797184E+03  mag=     1.0000
  15 F= -.79715578E+03 E0= -.79715574E+03  d E =-.797156E+03  mag=     1.0000
  16 F= -.79718586E+03 E0= -.79718581E+03  d E =-.797186E+03  mag=     1.0000
  17 F= -.79717837E+03 E0= -.79717833E+03  d E =-.797178E+03  mag=     1.0000
  18 F= -.79717835E+03 E0= -.79717831E+03  d E =-.797178E+03  mag=     1.0000
  19 F= -.79715722E+03 E0= -.79715717E+03  d E =-.797157E+03  mag=     1.0000
  20 F= -.79718255E+03 E0= -.79718251E+03  d E =-.797183E+03  mag=     1.0000
  21 F= -.79715984E+03 E0= -.79715980E+03  d E =-.797160E+03  mag=     1.0000
   1 F= -.79718247E+03 E0= -.79718243E+03  d E =-.798080E-04  mag=     1.0000

       N       E                     dE             d eps       ncg     rms          rms(c)
...
DAV:   3    -0.797196431922E+03    0.25170E+00   -0.63965E-01  1124   0.230E+00    0.111E+00
DAV:   4    -0.797183069089E+03    0.13363E-01   -0.26520E-01  1144   0.119E+00    0.534E-01
DAV:   5    -0.797182865142E+03    0.20395E-03   -0.34666E-02  1168   0.486E-01    0.293E-01
DAV:   6    -0.797182814197E+03    0.50945E-04   -0.96584E-03  1168   0.250E-01    0.190E-01
DAV:   7    -0.797182546081E+03    0.26812E-03   -0.12896E-03   928   0.103E-01    0.111E-01
DAV:   8    -0.797182469989E+03    0.76092E-04   -0.12259E-03  1064   0.112E-01
   1 F= -.79718247E+03 E0= -.79718243E+03  d E =-.798080E-04  mag=     1.0000

  free  energy   TOTEN  =      -797.18246999 eV
  energy  without entropy=     -797.18239018  energy(sigma->0) =     -797.18243009
```

It started from PET-MAD's structure, with the bonds round one or two ions bent to hold the extra charge, slightly shaken. In 23 steps F fell by 0.59 eV, E0 ended at −797.1824 eV, and the largest force ended at 0.232 eV/Å. The cell's moment is 1.00 μB. The relaxation and the second sampling of k took 32 min of wall time on 16 CPU cores.

Its atoms are Li 1 to 31, N 32 to 47, O 48 to 111, Mg 112 to 119 and Zn 120. These are the relaxed atoms nearest to the defect, and any others that moved far or hold much spin, with the moments that VASP found in their spheres.

| Atom | From the defect (Å) | Offset x, y, z (Å) | Moved (Å) | Moment (μB) |
|---|---|---|---|---|
| Zn120 (the defect's) | 0.00 | 0.00 0.00 0.00 | 0.02 | 0.00 |
| O73 | 2.00 | 1.55 −0.10 1.26 | 0.01 | 0.00 |
| O65 | 2.02 | −1.57 0.08 1.26 | 0.02 | 0.00 |
| O51 | 2.05 | −0.07 2.02 −0.35 | 0.14 | 0.00 |
| O59 | 2.07 | 0.01 −2.04 −0.35 | 0.13 | 0.00 |
| Li14 | 2.50 | 0.01 −0.01 2.50 | 0.12 | 0.00 |
| O68 | 2.64 | 1.46 −0.14 −2.19 | 0.02 | 0.00 |
| O76 | 2.77 | −1.70 −0.16 −2.18 | 0.06 | 0.00 |
| Li12 | 2.79 | 1.54 2.14 0.91 | 0.11 | 0.00 |
| Mg115 | 2.80 | 1.59 −2.10 0.97 | 0.09 | 0.00 |
| Mg113 | 2.83 | −1.65 2.08 0.97 | 0.08 | 0.00 |
| Li5 | 2.85 | −1.62 −2.16 0.91 | 0.11 | 0.00 |
| Li13 | 2.96 | 1.51 2.04 −1.52 | 0.06 | 0.00 |
| Li6 | 3.01 | −1.57 −2.06 −1.53 | 0.04 | 0.00 |

VASP's levels round the last filled one were these, in eV.

```
 spin component 1
 k-point     1 :       0.2300   -0.2300    0.2920
  band No.  band energies     occupation
    257       1.3048      1.00000
    258       1.3194      1.00000
    259       1.3442      1.00000
    260       1.4143      1.00000
    261       1.5572      1.00000
    262       3.4323      0.99917
    263       3.5213      0.00083
    264       3.6094      0.00000
    265       3.6210      0.00000
    266       3.6428      0.00000
    267       3.6530      0.00000
    268       3.6677      0.00000
 spin component 2
 k-point     1 :       0.2300   -0.2300    0.2920
  band No.  band energies     occupation
    256       1.2848      1.00000
    257       1.3061      1.00000
    258       1.3214      1.00000
    259       1.3463      1.00000
    260       1.4153      1.00000
    261       1.5584      1.00000
    262       3.5974      0.00000
    263       3.6963      0.00000
    264       3.7610      0.00000
    265       3.7745      0.00000
    266       3.7877      0.00000
    267       3.8165      0.00000
```

The mean potential at the atoms differs from the perfect cell's so that −0.058 eV is added to each, and the perfect cell's highest filled level, 1.626 eV, is taken away. The shares are from VASP's projections on the atoms.

| Spin | Band | Level (eV) | Filling | Atoms spanned | Largest shares |
|---|---|---|---|---|---|
| up | 262 | 1.75 | 1.00 | 45.7 | N35 5%, N41 5%, N43 5% |
| up | 263 | 1.84 | 0.00 | 40.6 | N32 6%, N46 6%, N37 5% |
| down | 261 | −0.13 | 1.00 | 16.7 | O49 9%, O89 9%, O91 9% |
| down | 262 | 1.91 | 0.00 | 40.5 | N46 6%, N38 5%, N32 5% |

The orbital that holds the electron, or part of it, spans 45.7 atoms and lies near the conduction band's edge, so the electron has gone to the band. From this start the defect doesn't localise that carrier, so this isn't counted as a charge state of its own. The carrier is taken as free, which leaves out any weaker binding.

##### Its transition levels

Only charge +1 counts as a state of its own, so no level is found.

#### The Sc-on-Mg substitute, on site Mg1

##### Charge +1

VASP printed this energy after each step of the relaxation, in eV, and then these last iterations.

```
   1 F= -.80457109E+03 E0= -.80457109E+03  d E =-.391652E-26
   1 F= -.80429165E+03 E0= -.80429165E+03  d E =-.804292E+03
   2 F= -.80492080E+03 E0= -.80492080E+03  d E =-.804921E+03
   3 F= -.80438405E+03 E0= -.80438405E+03  d E =-.804384E+03
   4 F= -.80491768E+03 E0= -.80491768E+03  d E =-.804918E+03
   5 F= -.80474210E+03 E0= -.80474210E+03  d E =-.804742E+03
   6 F= -.80506067E+03 E0= -.80506067E+03  d E =-.805061E+03
   7 F= -.80453472E+03 E0= -.80453472E+03  d E =-.804535E+03
   8 F= -.80503807E+03 E0= -.80503807E+03  d E =-.805038E+03
   9 F= -.80515595E+03 E0= -.80515595E+03  d E =-.805156E+03
  10 F= -.80502688E+03 E0= -.80502688E+03  d E =-.805027E+03
  11 F= -.80519607E+03 E0= -.80519607E+03  d E =-.805196E+03
  12 F= -.80511970E+03 E0= -.80511970E+03  d E =-.805120E+03
  13 F= -.80519760E+03 E0= -.80519760E+03  d E =-.805198E+03
  14 F= -.80516738E+03 E0= -.80516738E+03  d E =-.805167E+03
  15 F= -.80521946E+03 E0= -.80521946E+03  d E =-.805219E+03
  16 F= -.80516979E+03 E0= -.80516979E+03  d E =-.805170E+03
  17 F= -.80521320E+03 E0= -.80521320E+03  d E =-.805213E+03
  18 F= -.80520718E+03 E0= -.80520718E+03  d E =-.805207E+03
  19 F= -.80518972E+03 E0= -.80518972E+03  d E =-.805190E+03
  20 F= -.80517770E+03 E0= -.80517770E+03  d E =-.805178E+03
  21 F= -.80514123E+03 E0= -.80514123E+03  d E =-.805141E+03
  22 F= -.80520769E+03 E0= -.80520769E+03  d E =-.805208E+03
   1 F= -.80520760E+03 E0= -.80520760E+03  d E =-.297552E-50

       N       E                     dE             d eps       ncg     rms          rms(c)
DAV:   1    -0.805207842672E+03   -0.80521E+03   -0.32671E-03   512   0.179E-01    0.912E-02
DAV:   2    -0.805207602363E+03    0.24031E-03   -0.15997E-03   504   0.112E-01    0.267E-02
DAV:   3    -0.805207603373E+03   -0.10107E-05   -0.33846E-04   360   0.526E-02    0.174E-02
DAV:   4    -0.805207603099E+03    0.27461E-06   -0.52656E-05   320   0.328E-02
   1 F= -.80520760E+03 E0= -.80520760E+03  d E =-.297552E-50

  free  energy   TOTEN  =      -805.20760310 eV
  energy  without entropy=     -805.20760310  energy(sigma->0) =     -805.20760310
```

At this charge every ion could keep its nominal one. It started from the perfect crystal's positions, slightly shaken. In 24 steps F fell by 0.64 eV, E0 ended at −805.2076 eV, and the largest force ended at 0.311 eV/Å. Its electrons are even in number, and this run had no unpaired spins. The relaxation and the second sampling of k took 27 min of wall time on 16 CPU cores.

Its atoms are Li 1 to 32, N 33 to 48, O 49 to 112, Mg 113 to 119 and Sc 120. These are the relaxed atoms nearest to the defect, and any others that moved far.

| Atom | From the defect (Å) | Offset x, y, z (Å) | Moved (Å) |
|---|---|---|---|
| Sc120 (the defect's) | 0.00 | 0.00 0.00 0.00 | 0.09 |
| O58 | 1.99 | −1.48 −0.11 1.32 | 0.10 |
| O50 | 2.00 | 1.47 0.12 1.35 | 0.04 |
| O92 | 2.03 | 0.05 2.01 −0.27 | 0.05 |
| O52 | 2.06 | −0.03 −2.05 −0.23 | 0.08 |
| O53 | 2.47 | −1.41 −0.16 −2.02 | 0.10 |
| O61 | 2.55 | 1.54 −0.19 −2.02 | 0.07 |
| Li2 | 2.65 | −0.03 0.01 2.65 | 0.07 |
| Li21 | 2.86 | −1.50 2.21 1.00 | 0.15 |
| Mg113 | 2.86 | −1.57 −2.13 1.09 | 0.08 |
| Mg119 | 2.87 | 1.60 2.14 1.06 | 0.10 |
| Li13 | 2.91 | 1.53 −2.25 1.02 | 0.18 |
| Li22 | 2.99 | −1.51 2.15 −1.42 | 0.08 |
| Li14 | 2.99 | 1.53 −2.15 −1.40 | 0.10 |

VASP's levels round the last filled one were these, in eV.

```
 k-point     1 :       0.2300   -0.2300    0.2920
  band No.  band energies     occupation
    255       1.3188      2.00000
    256       1.3758      2.00000
    257       1.3952      2.00000
    258       1.4247      2.00000
    259       1.4500      2.00000
    260       1.6043      2.00000
    261       3.4561      0.00000
    262       3.5667      0.00000
    263       3.6527      0.00000
    264       3.6840      0.00000
    265       3.6986      0.00000
    266       3.7162      0.00000
```

The mean potential at the atoms differs from the perfect cell's so that −0.036 eV is added to each, and the perfect cell's highest filled level, 1.626 eV, is taken away. The shares are from VASP's projections on the atoms.

| Band | Level (eV) | Filling | Atoms spanned | Largest shares |
|---|---|---|---|---|
| 260 | −0.06 | 1.00 | 13.7 | O74 11%, O84 10%, O66 10% |
| 261 | 1.79 | 0.00 | 13.4 | N36 20%, N34 11%, O95 8% |

VASP's potentials at the atoms were these, in eV.

```
       1 -27.1710       2 -27.4136       3 -26.9765       4 -28.4754       5 -26.7472
       6 -26.8580       7 -27.1183       8 -28.4205       9 -26.9650      10 -26.9806
      11 -26.7174      12 -28.3796      13 -26.9215      14 -27.0452      15 -26.8614
      16 -28.3730      17 -26.9905      18 -27.0346      19 -26.9819      20 -28.3706
      21 -27.0276      22 -27.0801      23 -27.1740      24 -28.3735      25 -27.1220
      26 -27.0057      27 -26.8240      28 -28.4399      29 -26.7361      30 -26.9221
      31 -26.9004      32 -28.4668      33 -76.8411      34 -76.9626      35 -76.7804
      36 -76.9968      37 -76.7788      38 -76.8132      39 -76.8033      40 -76.7804
      41 -76.7863      42 -76.7915      43 -76.8771      44 -76.7570      45 -76.8817
      46 -76.8295      47 -76.8724      48 -76.8378      49 -78.5592      50 -74.6969
      51 -78.7336      52 -74.3533      53 -78.7838      54 -78.6438      55 -78.6088
      56 -78.6383      57 -78.5206      58 -74.7510      59 -78.6817      60 -73.8485
      61 -78.7478      62 -78.6350      63 -78.5534      64 -78.5657      65 -78.5244
      66 -73.8958      67 -78.5359      68 -73.8917      69 -78.5649      70 -78.6390
      71 -78.5675      72 -78.6031      73 -78.5695      74 -73.8645      75 -78.5539
      76 -73.8611      77 -78.6208      78 -78.6054      79 -78.5599      80 -78.5839
      81 -78.5207      82 -73.8847      83 -78.5197      84 -73.8343      85 -78.5594
      86 -78.5810      87 -78.6289      88 -78.5828      89 -78.6343      90 -73.8611
      91 -78.5130      92 -74.5111      93 -78.5852      94 -78.5558      95 -78.8179
      96 -78.6577      97 -78.6649      98 -73.9401      99 -78.5593     100 -74.0134
     101 -78.6409     102 -78.5626     103 -78.7556     104 -78.6963     105 -78.5993
     106 -74.0092     107 -78.5724     108 -73.9425     109 -78.6371     110 -78.6724
     111 -78.6079     112 -78.6608     113 -39.6972     114 -39.3991     115 -39.2830
     116 -39.3416     117 -39.3671     118 -39.4387     119 -39.8189     120 -50.9082
```

The point-charge model gives +0.250 eV for the images. Beyond 5.15 Å the 57 far atoms' potentials differ from the model's by −0.020 V, with a scatter of 0.035 V. So E_corr = 0.250 − (+1)(−0.020) = +0.269 eV.

E_defect − E_perfect = −805.2076 − (−792.0967) = −13.111 eV.

With the second sampling of k the same atoms gave this.

```
   1 F= -.80521867E+03 E0= -.80521867E+03  d E =-.949358E-13
```

There the difference is −805.2187 − (−792.1064) = −13.112 eV. The error bar is √(0.001² + 0.035² + 0.018²), which is rounded to 0.04 eV.

Against the pure elements, with E_F = 0, E_f = −13.111 + (0.269) + (−4.028) − (−11.084) + (+1)(0.888) = −4.90 ± 0.04 eV. It becomes −4.90 + (−5.80) − (−9.38) = −1.32 eV when O-rich and −4.90 + (−5.17) − (−8.43) = −1.64 eV when O-poor.

##### Charge 0

VASP printed this energy after each step of the relaxation, in eV, and then these last iterations.

```
   1 F= -.80104206E+03 E0= -.80104188E+03  d E =-.365824E-03  mag=    -1.0015
   1 F= -.80108643E+03 E0= -.80108628E+03  d E =-.801086E+03  mag=    -1.0010
   2 F= -.80114163E+03 E0= -.80114131E+03  d E =-.801142E+03  mag=    -0.9999
   3 F= -.80114536E+03 E0= -.80114525E+03  d E =-.801145E+03  mag=    -0.9994
   4 F= -.80006036E+03 E0= -.80006036E+03  d E =-.800060E+03  mag=    -0.9978
   5 F= -.80153486E+03 E0= -.80153474E+03  d E =-.801535E+03  mag=    -1.0001
   6 F= -.80138914E+03 E0= -.80138900E+03  d E =-.801389E+03  mag=    -0.9988
   7 F= -.80161063E+03 E0= -.80161056E+03  d E =-.801611E+03  mag=    -0.9997
   8 F= -.80144230E+03 E0= -.80144230E+03  d E =-.801442E+03  mag=    -1.0000
   9 F= -.80170599E+03 E0= -.80170595E+03  d E =-.801706E+03  mag=    -1.0000
  10 F= -.80146549E+03 E0= -.80146548E+03  d E =-.801465E+03  mag=    -0.9999
  11 F= -.80169441E+03 E0= -.80169440E+03  d E =-.801694E+03  mag=    -1.0000
  12 F= -.80154926E+03 E0= -.80154926E+03  d E =-.801549E+03  mag=    -1.0000
  13 F= -.80171132E+03 E0= -.80171129E+03  d E =-.801711E+03  mag=    -1.0000
  14 F= -.80164949E+03 E0= -.80164946E+03  d E =-.801649E+03  mag=    -1.0003
  15 F= -.80176555E+03 E0= -.80176555E+03  d E =-.801766E+03  mag=    -1.0000
  16 F= -.80162005E+03 E0= -.80162004E+03  d E =-.801620E+03  mag=    -0.9992
  17 F= -.80179770E+03 E0= -.80179769E+03  d E =-.801798E+03  mag=    -1.0001
  18 F= -.80174708E+03 E0= -.80174708E+03  d E =-.801747E+03  mag=    -1.0001
  19 F= -.80180520E+03 E0= -.80180520E+03  d E =-.801805E+03  mag=    -1.0001
  20 F= -.80178176E+03 E0= -.80178175E+03  d E =-.801782E+03  mag=    -1.0003
  21 F= -.80179997E+03 E0= -.80179996E+03  d E =-.801800E+03  mag=    -1.0001
  22 F= -.80179771E+03 E0= -.80179771E+03  d E =-.801798E+03  mag=    -1.0000
  23 F= -.80178004E+03 E0= -.80178002E+03  d E =-.801780E+03  mag=    -1.0000
  24 F= -.80178681E+03 E0= -.80178681E+03  d E =-.801787E+03  mag=    -0.9999
  25 F= -.80174113E+03 E0= -.80174112E+03  d E =-.801741E+03  mag=    -0.9997
  26 F= -.80180825E+03 E0= -.80180824E+03  d E =-.801808E+03  mag=    -0.9999
   1 F= -.80180817E+03 E0= -.80180817E+03  d E =-.119187E-04  mag=    -1.0000

       N       E                     dE             d eps       ncg     rms          rms(c)
DAV:   1    -0.801808286922E+03   -0.80181E+03   -0.15359E-03   696   0.124E-01    0.630E-02
DAV:   2    -0.801808169972E+03    0.11695E-03   -0.54625E-04   688   0.793E-02    0.314E-02
DAV:   3    -0.801808170893E+03   -0.92067E-06   -0.27024E-04   584   0.477E-02    0.169E-02
DAV:   4    -0.801808172865E+03   -0.19718E-05   -0.56442E-05   552   0.293E-02
   1 F= -.80180817E+03 E0= -.80180817E+03  d E =-.119187E-04  mag=    -1.0000

  free  energy   TOTEN  =      -801.80817286 eV
  energy  without entropy=     -801.80816095  energy(sigma->0) =     -801.80816691
```

It has 1 electron more than the nominal charges would give. It started from PET-MAD's structure, with the bonds round one or two ions bent to hold the extra charge, slightly shaken. In 28 steps F fell by 0.77 eV, E0 ended at −801.8082 eV, and the largest force ended at 0.181 eV/Å. The cell's moment is −1.00 μB. The relaxation and the second sampling of k took 46 min of wall time on 16 CPU cores.

Its atoms are Li 1 to 32, N 33 to 48, O 49 to 112, Mg 113 to 119 and Sc 120. These are the relaxed atoms nearest to the defect, and any others that moved far or hold much spin, with the moments that VASP found in their spheres.

| Atom | From the defect (Å) | Offset x, y, z (Å) | Moved (Å) | Moment (μB) |
|---|---|---|---|---|
| Sc120 (the defect's) | 0.00 | 0.00 0.00 0.00 | 0.17 | −0.01 |
| O50 | 2.01 | 1.46 0.14 1.38 | 0.07 | 0.00 |
| O58 | 2.02 | −1.49 −0.09 1.35 | 0.15 | 0.00 |
| O92 | 2.06 | 0.04 2.05 −0.20 | 0.09 | 0.00 |
| O52 | 2.06 | −0.03 −2.06 −0.14 | 0.15 | 0.00 |
| O53 | 2.36 | −1.34 −0.17 −1.93 | 0.23 | −0.02 |
| O61 | 2.45 | 1.59 −0.20 −1.85 | 0.18 | −0.02 |
| Li2 | 2.68 | −0.04 0.03 2.68 | 0.09 | 0.00 |
| Li21 | 2.86 | −1.50 2.19 1.05 | 0.13 | 0.00 |
| Mg113 | 2.88 | −1.58 −2.11 1.16 | 0.11 | 0.00 |
| Mg119 | 2.88 | 1.57 2.14 1.13 | 0.10 | 0.00 |
| Li13 | 2.91 | 1.52 −2.23 1.08 | 0.19 | 0.00 |
| Li14 | 2.95 | 1.53 −2.14 −1.34 | 0.14 | 0.00 |
| Li22 | 2.97 | −1.52 2.14 −1.38 | 0.08 | 0.00 |
| N36 | 3.28 | −1.02 0.29 −3.11 | 0.06 | −0.18 |
| N34 | 3.60 | 1.93 0.23 −3.03 | 0.12 | −0.14 |

VASP's levels round the last filled one were these, in eV.

```
 spin component 1
 k-point     1 :       0.2300   -0.2300    0.2920
  band No.  band energies     occupation
    255       1.2666      1.00000
    256       1.3025      1.00000
    257       1.3247      1.00000
    258       1.3408      1.00000
    259       1.3846      1.00000
    260       1.5498      1.00000
    261       3.5132      0.00000
    262       3.6693      0.00000
    263       3.6742      0.00000
    264       3.6960      0.00000
    265       3.7510      0.00000
    266       3.7625      0.00000
 spin component 2
 k-point     1 :       0.2300   -0.2300    0.2920
  band No.  band energies     occupation
    256       1.3010      1.00000
    257       1.3226      1.00000
    258       1.3395      1.00000
    259       1.3833      1.00000
    260       1.5488      1.00000
    261       3.3885      0.99989
    262       3.4932      0.00011
    263       3.6255      0.00000
    264       3.6396      0.00000
    265       3.6493      0.00000
    266       3.6715      0.00000
    267       3.6851      0.00000
```

The mean potential at the atoms differs from the perfect cell's so that −0.073 eV is added to each, and the perfect cell's highest filled level, 1.626 eV, is taken away. The shares are from VASP's projections on the atoms.

| Spin | Band | Level (eV) | Filling | Atoms spanned | Largest shares |
|---|---|---|---|---|---|
| up | 260 | −0.15 | 1.00 | 14 | O98 11%, O106 10%, O74 10% |
| up | 261 | 1.81 | 0.00 | 19.6 | N33 12%, N47 12%, N39 7% |
| down | 261 | 1.69 | 1.00 | 15.6 | N36 16%, N34 13%, O95 7% |
| down | 262 | 1.79 | 0.00 | 19 | N47 13%, N33 12%, N39 6% |

E_defect − E_perfect = −801.8082 − (−792.0967) = −9.712 eV.

With the second sampling of k the same atoms gave this.

```
   1 F= -.80181792E+03 E0= -.80181791E+03  d E =-.210592E-04  mag=    -1.0000
```

There the difference is −801.8179 − (−792.1064) = −9.711 eV. The error bar is √(0.000² + 0.006²), which is rounded to 0.01 eV.

Against the pure elements, with E_F = 0, E_f = −9.712 + (−4.028) − (−11.084) = −2.66 ± 0.01 eV. It becomes −2.66 + (−5.80) − (−9.38) = 0.92 eV when O-rich and −2.66 + (−5.17) − (−8.43) = 0.60 eV when O-poor.

##### Charge −1

VASP printed this energy after each step of the relaxation, in eV, and then these last iterations.

```
   1 F= -.79813371E+03 E0= -.79813338E+03  d E =-.650095E-03
   1 F= -.79744462E+03 E0= -.79744393E+03  d E =-.797445E+03
   2 F= -.79810337E+03 E0= -.79810284E+03  d E =-.798103E+03
   3 F= -.79818360E+03 E0= -.79818323E+03  d E =-.798184E+03
   4 F= -.79819042E+03 E0= -.79818989E+03  d E =-.798190E+03
   5 F= -.79806890E+03 E0= -.79806820E+03  d E =-.798069E+03
   6 F= -.79816744E+03 E0= -.79816673E+03  d E =-.798167E+03
   7 F= -.79820995E+03 E0= -.79820928E+03  d E =-.798210E+03
   8 F= -.79817481E+03 E0= -.79817395E+03  d E =-.798175E+03
   9 F= -.79821672E+03 E0= -.79821600E+03  d E =-.798217E+03
  10 F= -.79820504E+03 E0= -.79820425E+03  d E =-.798205E+03
  11 F= -.79820688E+03 E0= -.79820612E+03  d E =-.798207E+03
  12 F= -.79818494E+03 E0= -.79818407E+03  d E =-.798185E+03
  13 F= -.79821123E+03 E0= -.79821046E+03  d E =-.798211E+03
  14 F= -.79818934E+03 E0= -.79818849E+03  d E =-.798189E+03
  15 F= -.79821736E+03 E0= -.79821650E+03  d E =-.798217E+03
  16 F= -.79821015E+03 E0= -.79820921E+03  d E =-.798210E+03
   1 F= -.79821011E+03 E0= -.79820917E+03  d E =-.188004E-02

       N       E                     dE             d eps       ncg     rms          rms(c)
DAV:   1    -0.798211240119E+03   -0.79821E+03   -0.11063E-02   364   0.116E-01    0.489E-01
DAV:   2    -0.798263065507E+03   -0.51825E-01   -0.61853E-01   944   0.661E-01    0.259E+00
DAV:   3    -0.798201667698E+03    0.61398E-01   -0.19388E-01   720   0.532E-01    0.849E-01
DAV:   4    -0.798208498258E+03   -0.68306E-02   -0.24701E-02   624   0.196E-01    0.203E-01
DAV:   5    -0.798209971485E+03   -0.14732E-02   -0.19096E-03   480   0.984E-02    0.525E-02
DAV:   6    -0.798210110929E+03   -0.13944E-03   -0.13647E-04   276   0.444E-02
   1 F= -.79821011E+03 E0= -.79820917E+03  d E =-.188004E-02

  free  energy   TOTEN  =      -798.21011093 eV
  energy  without entropy=     -798.20823089  energy(sigma->0) =     -798.20917091
```

It started from the neutral state's atoms. In 18 steps F fell by 0.08 eV, E0 ended at −798.2092 eV, and the largest force ended at 0.534 eV/Å. Its electrons are even in number, and this run had no unpaired spins. The relaxation and the second sampling of k took 23 min of wall time on 16 CPU cores.

Its atoms are Li 1 to 32, N 33 to 48, O 49 to 112, Mg 113 to 119 and Sc 120. These are the relaxed atoms nearest to the defect, and any others that moved far.

| Atom | From the defect (Å) | Offset x, y, z (Å) | Moved (Å) |
|---|---|---|---|
| Sc120 (the defect's) | 0.00 | 0.00 0.00 0.00 | 0.20 |
| O58 | 2.02 | −1.48 −0.06 1.37 | 0.18 |
| O50 | 2.02 | 1.46 0.14 1.39 | 0.09 |
| O52 | 2.05 | −0.04 −2.05 −0.10 | 0.16 |
| O92 | 2.06 | 0.04 2.05 −0.19 | 0.12 |
| O53 | 2.35 | −1.36 −0.19 −1.91 | 0.25 |
| O61 | 2.44 | 1.57 −0.21 −1.86 | 0.17 |
| Li2 | 2.72 | −0.03 0.04 2.72 | 0.14 |
| Li21 | 2.87 | −1.51 2.19 1.07 | 0.15 |
| Mg119 | 2.90 | 1.58 2.14 1.15 | 0.14 |
| Mg113 | 2.91 | −1.57 −2.12 1.23 | 0.16 |
| Li13 | 2.93 | 1.52 −2.23 1.14 | 0.21 |
| Li14 | 2.94 | 1.52 −2.15 −1.30 | 0.16 |
| Li22 | 2.98 | −1.52 2.17 −1.36 | 0.11 |

VASP's levels round the last filled one were these, in eV.

```
 k-point     1 :       0.2300   -0.2300    0.2920
  band No.  band energies     occupation
    256       1.2340      2.00000
    257       1.2610      2.00000
    258       1.2886      2.00000
    259       1.3306      2.00000
    260       1.4753      2.00000
    261       3.5100      1.97422
    262       3.5730      0.02578
    263       3.7085      0.00000
    264       3.7254      0.00000
    265       3.7456      0.00000
    266       3.7733      0.00000
    267       3.7872      0.00000
```

The mean potential at the atoms differs from the perfect cell's so that −0.110 eV is added to each, and the perfect cell's highest filled level, 1.626 eV, is taken away. The shares are from VASP's projections on the atoms.

| Band | Level (eV) | Filling | Atoms spanned | Largest shares |
|---|---|---|---|---|
| 261 | 1.77 | 0.99 | 42.8 | N36 7%, N34 6%, N47 4% |
| 262 | 1.84 | 0.01 | 29.5 | N47 7%, N36 7%, N33 7% |

The orbital that holds the electron, or part of it, spans 42.8 atoms and lies near the conduction band's edge, so the electron has gone to the band. From this start the defect doesn't localise that carrier, so this isn't counted as a charge state of its own. The carrier is taken as free, which leaves out any weaker binding.

##### Its transition levels

Its lowest states cross where E_F = (−2.66 − (−4.90))/1 = 2.24 eV, from +1 to 0.

#### The Cu-on-Mg substitute, on site Mg1

##### Charge +1

VASP printed this energy after each step of the relaxation, in eV, and then these last iterations.

```
   1 F= -.79617731E+03 E0= -.79617631E+03  d E =-.200207E-02
   1 F= -.79582981E+03 E0= -.79582981E+03  d E =-.795830E+03
   2 F= -.79641914E+03 E0= -.79641914E+03  d E =-.796419E+03
   3 F= -.79624823E+03 E0= -.79624823E+03  d E =-.796248E+03
   4 F= -.79662565E+03 E0= -.79662565E+03  d E =-.796626E+03
   5 F= -.79586087E+03 E0= -.79586087E+03  d E =-.795861E+03
   6 F= -.79653864E+03 E0= -.79653864E+03  d E =-.796539E+03
   7 F= -.79669824E+03 E0= -.79669824E+03  d E =-.796698E+03
   8 F= -.79657066E+03 E0= -.79657066E+03  d E =-.796571E+03
   9 F= -.79671265E+03 E0= -.79671265E+03  d E =-.796713E+03
  10 F= -.79665162E+03 E0= -.79665162E+03  d E =-.796652E+03
  11 F= -.79672406E+03 E0= -.79672406E+03  d E =-.796724E+03
  12 F= -.79670175E+03 E0= -.79670175E+03  d E =-.796702E+03
  13 F= -.79671196E+03 E0= -.79671196E+03  d E =-.796712E+03
  14 F= -.79671621E+03 E0= -.79671621E+03  d E =-.796716E+03
  15 F= -.79669263E+03 E0= -.79669263E+03  d E =-.796693E+03
  16 F= -.79672737E+03 E0= -.79672737E+03  d E =-.796727E+03
  17 F= -.79669133E+03 E0= -.79669133E+03  d E =-.796691E+03
  18 F= -.79672480E+03 E0= -.79672480E+03  d E =-.796725E+03
   1 F= -.79672480E+03 E0= -.79672480E+03  d E =-.163249E-24

       N       E                     dE             d eps       ncg     rms          rms(c)
DAV:   1    -0.796724799254E+03   -0.79672E+03   -0.16581E-04   320   0.618E-02    0.170E-02
DAV:   2    -0.796724798646E+03    0.60716E-06   -0.89719E-05   312   0.413E-02    0.129E-02
DAV:   3    -0.796724796699E+03    0.19477E-05   -0.23442E-05   320   0.325E-02    0.707E-03
DAV:   4    -0.796724795245E+03    0.14537E-05   -0.87368E-06   312   0.287E-02
   1 F= -.79672480E+03 E0= -.79672480E+03  d E =-.163249E-24

  free  energy   TOTEN  =      -796.72479524 eV
  energy  without entropy=     -796.72479524  energy(sigma->0) =     -796.72479524
```

It has 2 holes more than the nominal charges would give. It started from the neutral state's atoms. In 20 steps F fell by 0.55 eV, E0 ended at −796.7248 eV, and the largest force ended at 0.206 eV/Å. Its electrons are even in number, and this run had no unpaired spins. The relaxation and the second sampling of k took 26 min of wall time on 16 CPU cores.

Its atoms are Li 1 to 32, N 33 to 48, O 49 to 112, Mg 113 to 119 and Cu 120. These are the relaxed atoms nearest to the defect, and any others that moved far.

| Atom | From the defect (Å) | Offset x, y, z (Å) | Moved (Å) |
|---|---|---|---|
| Cu120 (the defect's) | 0.00 | 0.00 0.00 0.00 | 0.06 |
| O92 | 1.82 | 0.04 1.81 −0.24 | 0.23 |
| O52 | 1.83 | −0.02 −1.81 −0.24 | 0.22 |
| O50 | 1.95 | 1.54 0.08 1.20 | 0.05 |
| O58 | 1.98 | −1.57 −0.08 1.21 | 0.06 |
| Li2 | 2.45 | −0.04 −0.01 2.45 | 0.02 |
| O53 | 2.69 | −1.49 −0.09 −2.23 | 0.07 |
| Li21 | 2.76 | −1.53 2.10 0.92 | 0.09 |
| O61 | 2.78 | 1.64 −0.13 −2.24 | 0.05 |
| Mg113 | 2.79 | −1.60 −2.08 0.96 | 0.08 |
| Mg119 | 2.80 | 1.61 2.08 0.96 | 0.06 |
| Li13 | 2.81 | 1.55 −2.15 0.91 | 0.09 |
| Li22 | 2.90 | −1.51 1.98 −1.49 | 0.11 |
| Li14 | 2.91 | 1.52 −1.99 −1.49 | 0.10 |

VASP's levels round the last filled one were these, in eV.

```
 k-point     1 :       0.2300   -0.2300    0.2920
  band No.  band energies     occupation
    255       1.3514      2.00000
    256       1.3746      2.00000
    257       1.3855      2.00000
    258       1.3983      2.00000
    259       1.5337      2.00000
    260       1.8962      2.00000
    261       2.5130      0.00000
    262       3.4992      0.00000
    263       3.5815      0.00000
    264       3.6580      0.00000
    265       3.6823      0.00000
    266       3.6935      0.00000
```

The mean potential at the atoms differs from the perfect cell's so that −0.006 eV is added to each, and the perfect cell's highest filled level, 1.626 eV, is taken away. The shares are from VASP's projections on the atoms.

| Band | Level (eV) | Filling | Atoms spanned | Largest shares |
|---|---|---|---|---|
| 260 | 0.26 | 1.00 | 4.9 | Cu120 38%, O58 17%, O50 16% |
| 261 | 0.88 | 0.00 | 3.6 | Cu120 47%, O50 12%, O92 12% |

VASP's potentials at the atoms were these, in eV.

```
       1 -27.3883       2 -27.4996       3 -26.8517       4 -28.4557       5 -26.7982
       6 -26.9312       7 -27.2579       8 -28.4297       9 -26.9640      10 -27.0866
      11 -26.8440      12 -28.4166      13 -26.9317      14 -27.1404      15 -26.9616
      16 -28.4446      17 -27.0137      18 -27.0181      19 -26.7898      20 -28.4394
      21 -26.9007      22 -27.1948      23 -27.1790      24 -28.3786      25 -27.3525
      26 -27.1574      27 -26.8719      28 -28.4293      29 -26.7823      30 -26.8863
      31 -26.9431      32 -28.4584      33 -76.8856      34 -76.7880      35 -76.7948
      36 -76.8114      37 -76.8370      38 -76.8406      39 -76.8535      40 -76.7888
      41 -76.7940      42 -76.7677      43 -76.8935      44 -76.7675      45 -76.9176
      46 -76.7748      47 -76.9401      48 -76.8306      49 -78.5997      50 -75.0317
      51 -78.5736      52 -75.3083      53 -78.6354      54 -78.7020      55 -78.6402
      56 -78.6996      57 -78.5012      58 -74.9281      59 -78.5343      60 -73.9142
      61 -78.5655      62 -78.6603      63 -78.5732      64 -78.6004      65 -78.6064
      66 -73.9739      67 -78.5425      68 -73.8360      69 -78.5836      70 -78.6587
      71 -78.5407      72 -78.6421      73 -78.6036      74 -73.9146      75 -78.5981
      76 -73.8799      77 -78.6262      78 -78.6552      79 -78.5669      80 -78.6626
      81 -78.5405      82 -73.8915      83 -78.5085      84 -73.9201      85 -78.5786
      86 -78.6351      87 -78.5695      88 -78.5779      89 -78.6287      90 -73.9489
      91 -78.5255      92 -75.3242      93 -78.5465      94 -78.5731      95 -78.5947
      96 -78.6992      97 -78.6860      98 -73.9221      99 -78.5600     100 -73.9032
     101 -78.6169     102 -78.5822     103 -78.5663     104 -78.7391     105 -78.6796
     106 -73.9969     107 -78.5320     108 -73.9430     109 -78.5698     110 -78.7406
     111 -78.6112     112 -78.7538     113 -39.6896     114 -39.3844     115 -39.4281
     116 -39.3498     117 -39.4396     118 -39.4449     119 -39.6701     120 -74.8017
```

The point-charge model gives +0.250 eV for the images. Beyond 5.15 Å the 55 far atoms' potentials differ from the model's by +0.003 V, with a scatter of 0.048 V. So E_corr = 0.250 − (+1)(0.003) = +0.246 eV.

E_defect − E_perfect = −796.7248 − (−792.0967) = −4.628 eV.

With the second sampling of k the same atoms gave this.

```
   1 F= -.79673650E+03 E0= -.79673650E+03  d E =-.150985E-29
```

There the difference is −796.7365 − (−792.1064) = −4.630 eV. The error bar is √(0.002² + 0.048² + 0.009²), which is rounded to 0.05 eV.

Against the pure elements, with E_F = 0, E_f = −4.628 + (0.246) + (−4.028) − (−10.534) + (+1)(0.888) = 3.01 ± 0.05 eV. It becomes 3.01 + (−5.80) − (−1.32) = −1.47 eV when O-rich and 3.01 + (−5.17) − (−0.69) = −1.47 eV when O-poor.

##### Charge 0

VASP printed this energy after each step of the relaxation, in eV, and then these last iterations.

```
   1 F= -.79333166E+03 E0= -.79333163E+03  d E =-.699724E-04  mag=     0.9776
   1 F= -.79398250E+03 E0= -.79398250E+03  d E =-.793983E+03  mag=     1.0000
   2 F= -.79292226E+03 E0= -.79292226E+03  d E =-.792922E+03  mag=     1.0000
   3 F= -.79422322E+03 E0= -.79422322E+03  d E =-.794223E+03  mag=     1.0000
   4 F= -.79337226E+03 E0= -.79337226E+03  d E =-.793372E+03  mag=     1.0000
   5 F= -.79427218E+03 E0= -.79427218E+03  d E =-.794272E+03  mag=     1.0000
   6 F= -.79412458E+03 E0= -.79412458E+03  d E =-.794125E+03  mag=     1.0000
   7 F= -.79432260E+03 E0= -.79432260E+03  d E =-.794323E+03  mag=     1.0000
   8 F= -.79416562E+03 E0= -.79416562E+03  d E =-.794166E+03  mag=     1.0000
   9 F= -.79433978E+03 E0= -.79433978E+03  d E =-.794340E+03  mag=     1.0000
  10 F= -.79427809E+03 E0= -.79427809E+03  d E =-.794278E+03  mag=     1.0000
  11 F= -.79434252E+03 E0= -.79434252E+03  d E =-.794343E+03  mag=     1.0000
  12 F= -.79431528E+03 E0= -.79431528E+03  d E =-.794315E+03  mag=     1.0000
  13 F= -.79435102E+03 E0= -.79435102E+03  d E =-.794351E+03  mag=     1.0000
  14 F= -.79432507E+03 E0= -.79432507E+03  d E =-.794325E+03  mag=     1.0000
  15 F= -.79434592E+03 E0= -.79434592E+03  d E =-.794346E+03  mag=     1.0000
  16 F= -.79434028E+03 E0= -.79434028E+03  d E =-.794340E+03  mag=     1.0000
  17 F= -.79433392E+03 E0= -.79433392E+03  d E =-.794334E+03  mag=     1.0000
  18 F= -.79432196E+03 E0= -.79432196E+03  d E =-.794322E+03  mag=     1.0000
  19 F= -.79431211E+03 E0= -.79431211E+03  d E =-.794312E+03  mag=     1.0000
  20 F= -.79428697E+03 E0= -.79428697E+03  d E =-.794287E+03  mag=     1.0000
   1 F= -.79431224E+03 E0= -.79431224E+03  d E =-.298164E-35  mag=     1.0000
   1 F= -.79435103E+03 E0= -.79435103E+03  d E =-.492359E-11  mag=     1.0000

       N       E                     dE             d eps       ncg     rms          rms(c)
...
DAV:   4    -0.794357572673E+03   -0.17437E-01   -0.57126E-01  1432   0.329E+00    0.723E-01
DAV:   5    -0.794354437516E+03    0.31352E-02   -0.77437E-02  1528   0.182E+00    0.453E-01
DAV:   6    -0.794352660745E+03    0.17768E-02   -0.21322E-02  1392   0.658E-01    0.257E-01
DAV:   7    -0.794351754613E+03    0.90613E-03   -0.28110E-03  1008   0.211E-01    0.168E-01
DAV:   8    -0.794351007578E+03    0.74704E-03   -0.46806E-03  1424   0.271E-01    0.714E-02
DAV:   9    -0.794351028926E+03   -0.21348E-04   -0.16454E-03  1000   0.154E-01
   1 F= -.79435103E+03 E0= -.79435103E+03  d E =-.492359E-11  mag=     1.0000

  free  energy   TOTEN  =      -794.35102893 eV
  energy  without entropy=     -794.35102893  energy(sigma->0) =     -794.35102893
```

It has 1 hole more than the nominal charges would give. It started from PET-MAD's structure, with the bonds round one or two ions bent to hold the extra charge, slightly shaken. In 23 steps F fell by 1.02 eV, E0 ended at −794.3510 eV, and the largest force ended at 0.254 eV/Å. The cell's moment is 1.00 μB. The relaxation and the second sampling of k took 44 min of wall time on 16 CPU cores.

Its atoms are Li 1 to 32, N 33 to 48, O 49 to 112, Mg 113 to 119 and Cu 120. These are the relaxed atoms nearest to the defect, and any others that moved far or hold much spin, with the moments that VASP found in their spheres.

| Atom | From the defect (Å) | Offset x, y, z (Å) | Moved (Å) | Moment (μB) |
|---|---|---|---|---|
| Cu120 (the defect's) | 0.00 | 0.00 0.00 0.00 | 0.03 | 0.60 |
| O92 | 1.92 | 0.04 1.90 −0.26 | 0.09 | 0.07 |
| O52 | 1.92 | −0.03 −1.91 −0.26 | 0.08 | 0.07 |
| O50 | 2.06 | 1.55 0.08 1.36 | 0.04 | 0.09 |
| O58 | 2.10 | −1.60 −0.09 1.37 | 0.08 | 0.07 |
| Li2 | 2.50 | −0.04 −0.01 2.50 | 0.05 | 0.00 |
| O53 | 2.67 | −1.55 −0.08 −2.18 | 0.12 | 0.00 |
| Li21 | 2.68 | −1.52 1.99 0.96 | 0.08 | 0.00 |
| Li13 | 2.72 | 1.53 −2.04 0.95 | 0.04 | 0.00 |
| O61 | 2.73 | 1.67 −0.15 −2.16 | 0.07 | 0.00 |
| Mg119 | 2.77 | 1.57 2.04 1.01 | 0.02 | 0.00 |
| Mg113 | 2.78 | −1.57 −2.06 1.00 | 0.03 | 0.00 |
| Li22 | 2.87 | −1.50 2.00 −1.41 | 0.08 | 0.00 |
| Li14 | 2.88 | 1.50 −2.01 −1.41 | 0.07 | 0.00 |

VASP's levels round the last filled one were these, in eV.

```
 spin component 1
 k-point     1 :       0.2300   -0.2300    0.2920
  band No.  band energies     occupation
    256       1.4778      1.00000
    257       1.5642      1.00000
    258       1.6612      1.00000
    259       1.7398      1.00000
    260       2.1621      1.00000
    261       2.2660      1.00000
    262       3.4655      0.00000
    263       3.5558      0.00000
    264       3.6222      0.00000
    265       3.6307      0.00000
    266       3.6507      0.00000
    267       3.6649      0.00000
 spin component 2
 k-point     1 :       0.2300   -0.2300    0.2920
  band No.  band energies     occupation
    255       1.4044      1.00000
    256       1.5156      1.00000
    257       1.7368      1.00000
    258       1.8995      1.00000
    259       1.9291      1.00000
    260       2.6293      1.00000
    261       3.4655      0.00000
    262       3.5036      0.00000
    263       3.5865      0.00000
    264       3.6290      0.00000
    265       3.6419      0.00000
    266       3.6631      0.00000
```

The mean potential at the atoms differs from the perfect cell's so that −0.016 eV is added to each, and the perfect cell's highest filled level, 1.626 eV, is taken away. The shares are from VASP's projections on the atoms.

| Spin | Band | Level (eV) | Filling | Atoms spanned | Largest shares |
|---|---|---|---|---|---|
| up | 260 | 0.52 | 1.00 | 3.5 | Cu120 47%, O50 17%, O58 16% |
| up | 261 | 0.62 | 1.00 | 4.3 | Cu120 40%, O58 14%, O92 13% |
| up | 262 | 1.82 | 0.00 | 45.1 | N38 5%, N48 4%, N46 4% |
| down | 258 | 0.26 | 1.00 | 3.1 | Cu120 52%, O52 15%, O92 14% |
| down | 259 | 0.29 | 1.00 | 2.4 | Cu120 62%, O50 14%, O58 13% |
| down | 260 | 0.99 | 1.00 | 2.7 | Cu120 58%, O58 16%, O50 13% |
| down | 261 | 1.82 | 0.00 | 38.2 | N48 6%, N38 6%, N47 5% |

E_defect − E_perfect = −794.3510 − (−792.0967) = −2.254 eV.

With the second sampling of k the same atoms gave this.

```
   1 F= -.79436114E+03 E0= -.79436114E+03  d E =-.596925E-24  mag=     1.0000
```

There the difference is −794.3611 − (−792.1064) = −2.255 eV. The error bar is √(0.000² + 0.006²), which is rounded to 0.01 eV.

Against the pure elements, with E_F = 0, E_f = −2.254 + (−4.028) − (−10.534) = 4.25 ± 0.01 eV. It becomes 4.25 + (−5.80) − (−1.32) = −0.23 eV when O-rich and 4.25 + (−5.17) − (−0.69) = −0.23 eV when O-poor.

##### Charge −1

VASP printed this energy after each step of the relaxation, in eV, and then these last iterations.

```
   1 F= -.79036925E+03 E0= -.79036408E+03  d E =-.103333E-01
   1 F= -.79001086E+03 E0= -.79001086E+03  d E =-.790011E+03
   2 F= -.79056242E+03 E0= -.79056093E+03  d E =-.790562E+03
   3 F= -.78996415E+03 E0= -.78996415E+03  d E =-.789964E+03
   4 F= -.79065526E+03 E0= -.79065523E+03  d E =-.790655E+03
   5 F= -.79036229E+03 E0= -.79036229E+03  d E =-.790362E+03
   6 F= -.79074037E+03 E0= -.79074036E+03  d E =-.790740E+03
   7 F= -.79050458E+03 E0= -.79050457E+03  d E =-.790505E+03
   8 F= -.79076725E+03 E0= -.79076725E+03  d E =-.790767E+03
   9 F= -.79071650E+03 E0= -.79071650E+03  d E =-.790716E+03
  10 F= -.79078729E+03 E0= -.79078729E+03  d E =-.790787E+03
  11 F= -.79073420E+03 E0= -.79073420E+03  d E =-.790734E+03
  12 F= -.79079233E+03 E0= -.79079233E+03  d E =-.790792E+03
  13 F= -.79077161E+03 E0= -.79077161E+03  d E =-.790772E+03
  14 F= -.79079457E+03 E0= -.79079457E+03  d E =-.790795E+03
  15 F= -.79077413E+03 E0= -.79077413E+03  d E =-.790774E+03
  16 F= -.79078570E+03 E0= -.79078570E+03  d E =-.790786E+03
  17 F= -.79076396E+03 E0= -.79076396E+03  d E =-.790764E+03
  18 F= -.79079709E+03 E0= -.79079709E+03  d E =-.790797E+03
  19 F= -.79074215E+03 E0= -.79074215E+03  d E =-.790742E+03
   1 F= -.79079816E+03 E0= -.79079816E+03  d E =-.304769E-05

       N       E                     dE             d eps       ncg     rms          rms(c)
DAV:   1    -0.790798217827E+03   -0.79080E+03   -0.33883E-03   312   0.124E-01    0.179E-01
DAV:   2    -0.790798196098E+03    0.21729E-04   -0.35653E-04   304   0.600E-02    0.157E-01
DAV:   3    -0.790798158846E+03    0.37252E-04   -0.12140E-04   288   0.308E-02
   1 F= -.79079816E+03 E0= -.79079816E+03  d E =-.304769E-05

  free  energy   TOTEN  =      -790.79815885 eV
  energy  without entropy=     -790.79815580  energy(sigma->0) =     -790.79815732
```

At this charge every ion could keep its nominal one. It started from the perfect crystal's positions, slightly shaken. In 21 steps F fell by 0.43 eV, E0 ended at −790.7982 eV, and the largest force ended at 0.190 eV/Å. Its electrons are even in number, and this run had no unpaired spins. The relaxation and the second sampling of k took 72 min of wall time on 16 CPU cores.

Its atoms are Li 1 to 32, N 33 to 48, O 49 to 112, Mg 113 to 119 and Cu 120. These are the relaxed atoms nearest to the defect, and any others that moved far.

| Atom | From the defect (Å) | Offset x, y, z (Å) | Moved (Å) |
|---|---|---|---|
| Cu120 (the defect's) | 0.00 | 0.00 0.00 0.00 | 0.20 |
| O52 | 1.96 | −0.02 −1.96 −0.14 | 0.02 |
| O92 | 1.96 | 0.06 1.96 −0.12 | 0.04 |
| O50 | 2.19 | 1.57 0.09 1.53 | 0.04 |
| O58 | 2.24 | −1.60 −0.10 1.56 | 0.12 |
| O53 | 2.47 | −1.49 −0.04 −1.97 | 0.09 |
| Li2 | 2.60 | −0.03 −0.01 2.60 | 0.11 |
| O61 | 2.66 | 1.82 −0.16 −1.93 | 0.18 |
| Li21 | 2.67 | −1.49 1.91 1.10 | 0.16 |
| Li13 | 2.70 | 1.54 −1.94 1.09 | 0.14 |
| Mg113 | 2.79 | −1.54 −2.03 1.14 | 0.04 |
| Li22 | 2.79 | −1.46 2.01 −1.28 | 0.08 |
| Li14 | 2.82 | 1.52 −2.02 −1.26 | 0.05 |
| Mg119 | 2.83 | 1.58 2.04 1.16 | 0.04 |

VASP's levels round the last filled one were these, in eV.

```
 k-point     1 :       0.2300   -0.2300    0.2920
  band No.  band energies     occupation
    256       1.5430      2.00000
    257       2.1675      2.00000
    258       2.3083      2.00000
    259       2.3629      2.00000
    260       2.7656      2.00000
    261       3.3043      1.99998
    262       3.4237      0.00002
    263       3.4999      0.00000
    264       3.5906      0.00000
    265       3.6030      0.00000
    266       3.6117      0.00000
    267       3.6424      0.00000
```

The mean potential at the atoms differs from the perfect cell's so that −0.035 eV is added to each, and the perfect cell's highest filled level, 1.626 eV, is taken away. The shares are from VASP's projections on the atoms.

| Band | Level (eV) | Filling | Atoms spanned | Largest shares |
|---|---|---|---|---|
| 257 | 0.51 | 1.00 | 1.6 | Cu120 78%, O50 9%, O58 8% |
| 258 | 0.65 | 1.00 | 1.8 | Cu120 74%, O52 10%, O92 8% |
| 259 | 0.70 | 1.00 | 1.8 | Cu120 74%, O92 11%, O52 9% |
| 260 | 1.10 | 1.00 | 2 | Cu120 68%, O58 12%, O50 9% |
| 261 | 1.64 | 1.00 | 3.8 | Cu120 50%, O50 7%, O58 5% |
| 262 | 1.76 | 0.00 | 36.1 | N37 7%, N44 6%, N35 6% |

VASP's potentials at the atoms were these, in eV.

```
       1 -27.1442       2 -26.7526       3 -26.8600       4 -28.3650       5 -26.9659
       6 -27.0089       7 -26.9038       8 -28.4729       9 -27.1448      10 -27.1326
      11 -26.9785      12 -28.5857      13 -26.8535      14 -26.9386      15 -26.9986
      16 -28.6339      17 -27.1456      18 -27.1100      19 -26.8649      20 -28.6029
      21 -26.7824      22 -26.9549      23 -26.8530      24 -28.5569      25 -27.1000
      26 -27.1638      27 -26.9603      28 -28.4594      29 -26.9542      30 -26.9842
      31 -26.9629      32 -28.4428      33 -76.9189      34 -76.2773      35 -76.9819
      36 -75.9286      37 -76.9804      38 -76.8561      39 -76.9748      40 -76.9100
      41 -76.9484      42 -76.9759      43 -76.8530      44 -76.9753      45 -76.7037
      46 -76.8622      47 -76.6785      48 -76.6909      49 -78.6697      50 -73.8908
      51 -78.1248      52 -74.3281      53 -78.4150      54 -78.6071      55 -78.7103
      56 -78.7158      57 -78.7039      58 -73.8691      59 -78.2954      60 -73.9849
      61 -78.4117      62 -78.6627      63 -78.7711      64 -78.7766      65 -78.7239
      66 -73.9658      67 -78.6598      68 -73.9765      69 -78.7367      70 -78.6825
      71 -78.7468      72 -78.8029      73 -78.7175      74 -73.9575      75 -78.6347
      76 -73.9375      77 -78.6968      78 -78.7804      79 -78.7139      80 -78.7687
      81 -78.6868      82 -74.0130      83 -78.7378      84 -74.0218      85 -78.7895
      86 -78.7920      87 -78.7024      88 -78.7530      89 -78.5914      90 -74.0268
      91 -78.7094      92 -74.2725      93 -78.7699      94 -78.7748      95 -78.1067
      96 -78.6652      97 -78.5427      98 -73.9045      99 -78.5424     100 -73.9206
     101 -78.6089     102 -78.7437     103 -78.3139     104 -78.6162     105 -78.5556
     106 -73.9585     107 -78.6537     108 -73.9778     109 -78.7172     110 -78.5785
     111 -78.5884     112 -78.6469     113 -39.4226     114 -39.5219     115 -39.5222
     116 -39.5348     117 -39.5048     118 -39.4998     119 -39.4155     120 -72.3087
```

The point-charge model gives +0.250 eV for the images. Beyond 5.15 Å the 55 far atoms' potentials differ from the model's by −0.091 V, with a scatter of 0.085 V. So E_corr = 0.250 − (−1)(−0.091) = +0.159 eV.

E_defect − E_perfect = −790.7982 − (−792.0967) = 1.298 eV.

With the second sampling of k the same atoms gave this.

```
   1 F= -.79080697E+03 E0= -.79080697E+03  d E =-.415913E-05
```

There the difference is −790.8070 − (−792.1064) = 1.299 eV. The error bar is √(0.001² + 0.085² + 0.006²), which is rounded to 0.09 eV.

Against the pure elements, with E_F = 0, E_f = 1.298 + (0.159) + (−4.028) − (−10.534) + (−1)(0.888) = 7.08 ± 0.09 eV. It becomes 7.08 + (−5.80) − (−1.32) = 2.60 eV when O-rich and 7.08 + (−5.17) − (−0.69) = 2.60 eV when O-poor.

##### Its transition levels

Its lowest states cross where E_F = (4.25 − (3.01))/1 = 1.24 eV, from +1 to 0 and E_F = (7.08 − (4.25))/1 = 2.82 eV, from 0 to −1.

#### The F-on-O substitute, on site O2

##### Charge +1

VASP printed this energy after each step of the relaxation, in eV, and then these last iterations.

```
   1 F= -.79316740E+03 E0= -.79316740E+03  d E =-.102219E-22
   1 F= -.79359973E+03 E0= -.79359973E+03  d E =-.793600E+03
   2 F= -.79306789E+03 E0= -.79306789E+03  d E =-.793068E+03
   3 F= -.79394378E+03 E0= -.79394378E+03  d E =-.793944E+03
   4 F= -.79274065E+03 E0= -.79274065E+03  d E =-.792741E+03
   5 F= -.79402684E+03 E0= -.79402684E+03  d E =-.794027E+03
   6 F= -.79372879E+03 E0= -.79372879E+03  d E =-.793729E+03
   7 F= -.79411864E+03 E0= -.79411864E+03  d E =-.794119E+03
   8 F= -.79385580E+03 E0= -.79385580E+03  d E =-.793856E+03
   9 F= -.79411979E+03 E0= -.79411979E+03  d E =-.794120E+03
  10 F= -.79408379E+03 E0= -.79408379E+03  d E =-.794084E+03
  11 F= -.79414584E+03 E0= -.79414584E+03  d E =-.794146E+03
  12 F= -.79409345E+03 E0= -.79409345E+03  d E =-.794093E+03
  13 F= -.79415639E+03 E0= -.79415639E+03  d E =-.794156E+03
  14 F= -.79411816E+03 E0= -.79411816E+03  d E =-.794118E+03
  15 F= -.79415804E+03 E0= -.79415804E+03  d E =-.794158E+03
  16 F= -.79414945E+03 E0= -.79414945E+03  d E =-.794149E+03
  17 F= -.79414754E+03 E0= -.79414754E+03  d E =-.794148E+03
  18 F= -.79412464E+03 E0= -.79412464E+03  d E =-.794125E+03
  19 F= -.79415900E+03 E0= -.79415900E+03  d E =-.794159E+03
  20 F= -.79412616E+03 E0= -.79412616E+03  d E =-.794126E+03
   1 F= -.79415892E+03 E0= -.79415892E+03  d E =-.241847E-33

       N       E                     dE             d eps       ncg     rms          rms(c)
...
DAV:   3    -0.794152894414E+03    0.35182E+00   -0.13043E+00   548   0.307E+00    0.929E-01
DAV:   4    -0.794160636725E+03   -0.77423E-02   -0.28155E-01   560   0.140E+00    0.478E-01
DAV:   5    -0.794160121537E+03    0.51519E-03   -0.36685E-02   560   0.474E-01    0.231E-01
DAV:   6    -0.794159342768E+03    0.77877E-03   -0.48245E-03   560   0.182E-01    0.150E-01
DAV:   7    -0.794158966574E+03    0.37619E-03   -0.15753E-03   512   0.128E-01    0.546E-02
DAV:   8    -0.794158921094E+03    0.45480E-04   -0.87721E-04   416   0.924E-02
   1 F= -.79415892E+03 E0= -.79415892E+03  d E =-.241847E-33

  free  energy   TOTEN  =      -794.15892109 eV
  energy  without entropy=     -794.15892109  energy(sigma->0) =     -794.15892109
```

At this charge every ion could keep its nominal one. It started from the perfect crystal's positions, slightly shaken. In 22 steps F fell by 0.99 eV, E0 ended at −794.1589 eV, and the largest force ended at 0.211 eV/Å. Its electrons are even in number, and this run had no unpaired spins. The relaxation and the second sampling of k took 23 min of wall time on 16 CPU cores.

Its atoms are Li 1 to 32, N 33 to 48, O 49 to 111, F 112 and Mg 113 to 120. These are the relaxed atoms nearest to the defect, and any others that moved far.

| Atom | From the defect (Å) | Offset x, y, z (Å) | Moved (Å) |
|---|---|---|---|
| F112 (the defect's) | 0.00 | 0.00 0.00 0.00 | 0.11 |
| Mg120 | 2.03 | 0.07 1.99 −0.39 | 0.10 |
| Li7 | 2.05 | 1.70 −0.16 1.14 | 0.18 |
| Li2 | 2.09 | −1.68 −0.18 1.23 | 0.16 |
| Mg113 | 2.17 | −1.60 −0.19 −1.45 | 0.13 |
| Li3 | 2.24 | 1.70 −0.15 −1.45 | 0.19 |
| Li13 | 2.58 | 0.01 −2.54 −0.48 | 0.27 |
| O91 | 2.80 | −1.41 1.74 −1.67 | 0.07 |
| O103 | 2.98 | 1.45 1.99 1.68 | 0.10 |
| O53 | 3.00 | 0.63 0.41 2.90 | 0.07 |
| O55 | 3.01 | −1.38 −2.08 1.69 | 0.10 |
| O99 | 3.01 | 1.59 1.95 −1.66 | 0.04 |
| O57 | 3.03 | −3.02 −0.28 −0.08 | 0.02 |
| O95 | 3.07 | −1.53 2.02 1.73 | 0.04 |

VASP's levels round the last filled one were these, in eV.

```
 k-point     1 :       0.2300   -0.2300    0.2920
  band No.  band energies     occupation
    251       1.3192      2.00000
    252       1.3373      2.00000
    253       1.3637      2.00000
    254       1.3995      2.00000
    255       1.4520      2.00000
    256       1.6016      2.00000
    257       3.4486      0.00000
    258       3.5262      0.00000
    259       3.6082      0.00000
    260       3.6372      0.00000
    261       3.6598      0.00000
    262       3.6700      0.00000
```

The mean potential at the atoms differs from the perfect cell's so that −0.008 eV is added to each, and the perfect cell's highest filled level, 1.626 eV, is taken away. The shares are from VASP's projections on the atoms.

| Band | Level (eV) | Filling | Atoms spanned | Largest shares |
|---|---|---|---|---|
| 256 | −0.03 | 1.00 | 14.9 | O65 9%, O73 9%, O97 9% |
| 257 | 1.82 | 0.00 | 22.9 | N45 14%, N43 7%, O53 5% |

VASP's potentials at the atoms were these, in eV.

```
       1 -27.1113       2 -27.6342       3 -27.5336       4 -28.5204       5 -26.8063
       6 -27.0129       7 -27.7818       8 -28.4497       9 -26.9822      10 -27.0681
      11 -26.8216      12 -28.4269      13 -26.8885      14 -26.9215      15 -26.9519
      16 -28.4530      17 -27.0962      18 -27.0856      19 -26.7638      20 -28.4059
      21 -26.8425      22 -26.9899      23 -26.9253      24 -28.4350      25 -27.1060
      26 -27.0858      27 -26.8302      28 -28.4707      29 -26.7089      30 -26.9033
      31 -26.9793      32 -28.5122      33 -76.9263      34 -76.8904      35 -76.8562
      36 -76.9115      37 -76.7972      38 -76.8823      39 -76.9137      40 -76.8148
      41 -76.8218      42 -76.7920      43 -76.9798      44 -76.8394      45 -77.0155
      46 -76.8639      47 -76.8535      48 -76.8407      49 -78.6301      50 -78.6505
      51 -74.0415      52 -78.7274      53 -78.7937      54 -78.6782      55 -78.7096
      56 -78.5949      57 -74.0504      58 -78.6086      59 -73.8901      60 -78.6822
      61 -78.7527      62 -78.6456      63 -78.6553      64 -78.5537      65 -73.9228
      66 -78.5503      67 -73.8645      68 -78.6157      69 -78.7466      70 -78.5705
      71 -78.6120      72 -78.6527      73 -73.9747      74 -78.6228      75 -74.0039
      76 -78.6747      77 -78.7169      78 -78.5980      79 -78.7235      80 -78.5521
      81 -73.8636      82 -78.5772      83 -73.8810      84 -78.6663      85 -78.5847
      86 -78.6581      87 -78.6180      88 -78.7029      89 -74.0556      90 -78.5158
      91 -74.1144      92 -78.5828      93 -78.6157      94 -78.7206      95 -78.7832
      96 -78.7962      97 -73.9323      98 -78.5631      99 -74.0901     100 -78.6475
     101 -78.6116     102 -78.6720     103 -78.8197     104 -78.5953     105 -74.0112
     106 -78.6096     107 -73.8600     108 -78.6797     109 -78.6520     110 -78.6169
     111 -78.6531     112 -81.9427     113 -40.0023     114 -39.4523     115 -39.5137
     116 -39.3265     117 -39.4261     118 -39.4626     119 -39.5493     120 -40.0161
```

The point-charge model gives +0.250 eV for the images. Beyond 5.15 Å the 59 far atoms' potentials differ from the model's by +0.007 V, with a scatter of 0.035 V. So E_corr = 0.250 − (+1)(0.007) = +0.242 eV.

E_defect − E_perfect = −794.1589 − (−792.0967) = −2.062 eV.

With the second sampling of k the same atoms gave this.

```
   1 F= -.79416960E+03 E0= -.79416960E+03  d E =-.699445E-12
```

There the difference is −794.1696 − (−792.1064) = −2.063 eV. The error bar is √(0.001² + 0.035² + 0.006²), which is rounded to 0.04 eV.

Against the pure elements, with E_F = 0, E_f = −2.062 + (0.242) + (−5.676) − (−2.857) + (+1)(0.888) = −3.75 ± 0.04 eV. It becomes −3.75 + (−0.28) − (−3.55) = −0.49 eV when O-rich and −3.75 + (−0.92) − (−3.86) = −0.81 eV when O-poor.

##### Charge 0

VASP printed this energy after each step of the relaxation, in eV, and then these last iterations.

```
   1 F= -.78992905E+03 E0= -.78992876E+03  d E =-.585920E-03  mag=     1.0000
   1 F= -.78943103E+03 E0= -.78943102E+03  d E =-.789431E+03  mag=     1.0000
   2 F= -.79036125E+03 E0= -.79036118E+03  d E =-.790361E+03  mag=     1.0000
   3 F= -.79031983E+03 E0= -.79031982E+03  d E =-.790320E+03  mag=     1.0000
   4 F= -.79044779E+03 E0= -.79044777E+03  d E =-.790448E+03  mag=     1.0000
   5 F= -.79032720E+03 E0= -.79032720E+03  d E =-.790327E+03  mag=     1.0000
   6 F= -.79064358E+03 E0= -.79064357E+03  d E =-.790644E+03  mag=     1.0000
   7 F= -.79037957E+03 E0= -.79037956E+03  d E =-.790380E+03  mag=     1.0000
   8 F= -.79068612E+03 E0= -.79068611E+03  d E =-.790686E+03  mag=     1.0000
   9 F= -.79063401E+03 E0= -.79063401E+03  d E =-.790634E+03  mag=     1.0000
  10 F= -.79068804E+03 E0= -.79068803E+03  d E =-.790688E+03  mag=     1.0000
  11 F= -.79064572E+03 E0= -.79064571E+03  d E =-.790646E+03  mag=     1.0000
  12 F= -.79072433E+03 E0= -.79072432E+03  d E =-.790724E+03  mag=     1.0000
  13 F= -.79063666E+03 E0= -.79063665E+03  d E =-.790637E+03  mag=     1.0000
  14 F= -.79072695E+03 E0= -.79072694E+03  d E =-.790727E+03  mag=     1.0000
  15 F= -.79070762E+03 E0= -.79070760E+03  d E =-.790708E+03  mag=     1.0000
  16 F= -.79071284E+03 E0= -.79071283E+03  d E =-.790713E+03  mag=     1.0000
  17 F= -.79069251E+03 E0= -.79069250E+03  d E =-.790693E+03  mag=     1.0000
  18 F= -.79073348E+03 E0= -.79073347E+03  d E =-.790733E+03  mag=     1.0000
  19 F= -.79068439E+03 E0= -.79068439E+03  d E =-.790684E+03  mag=     1.0000
  20 F= -.79073776E+03 E0= -.79073776E+03  d E =-.790738E+03  mag=     1.0000
  21 F= -.79072975E+03 E0= -.79072974E+03  d E =-.790730E+03  mag=     1.0000
  22 F= -.79072618E+03 E0= -.79072617E+03  d E =-.790726E+03  mag=     1.0000
  23 F= -.79072847E+03 E0= -.79072846E+03  d E =-.790728E+03  mag=     1.0000
  24 F= -.79072392E+03 E0= -.79072391E+03  d E =-.790724E+03  mag=     1.0000
  25 F= -.79072152E+03 E0= -.79072151E+03  d E =-.790722E+03  mag=     1.0000
   1 F= -.79072288E+03 E0= -.79072286E+03  d E =-.232241E-04  mag=     1.0000

       N       E                     dE             d eps       ncg     rms          rms(c)
DAV:   1    -0.790722876979E+03   -0.79072E+03   -0.24463E-04   544   0.173E-02    0.601E-02
DAV:   2    -0.790722879621E+03   -0.26426E-05   -0.21836E-05   544   0.882E-03    0.712E-02
DAV:   3    -0.790722875362E+03    0.42589E-05   -0.41311E-06   544   0.390E-03
   1 F= -.79072288E+03 E0= -.79072286E+03  d E =-.232241E-04  mag=     1.0000

  free  energy   TOTEN  =      -790.72287536 eV
  energy  without entropy=     -790.72285214  energy(sigma->0) =     -790.72286375
```

It started from PET-MAD's structure, with the bonds round one or two ions bent to hold the extra charge, slightly shaken. In 27 steps F fell by 0.79 eV, E0 ended at −790.7229 eV, and the largest force ended at 0.282 eV/Å. The cell's moment is 1.00 μB. The relaxation and the second sampling of k took 74 min of wall time on 16 CPU cores.

Its atoms are Li 1 to 32, N 33 to 48, O 49 to 111, F 112 and Mg 113 to 120. These are the relaxed atoms nearest to the defect, and any others that moved far or hold much spin, with the moments that VASP found in their spheres.

| Atom | From the defect (Å) | Offset x, y, z (Å) | Moved (Å) | Moment (μB) |
|---|---|---|---|---|
| F112 (the defect's) | 0.00 | 0.00 0.00 0.00 | 0.05 | 0.00 |
| Mg120 | 2.07 | 0.06 2.05 −0.29 | 0.14 | 0.00 |
| Li7 | 2.10 | 1.70 −0.10 1.21 | 0.21 | 0.00 |
| Li2 | 2.10 | −1.68 −0.14 1.26 | 0.15 | 0.00 |
| Mg113 | 2.16 | −1.60 −0.13 −1.44 | 0.15 | 0.00 |
| Li3 | 2.17 | 1.66 −0.09 −1.39 | 0.15 | 0.00 |
| Li13 | 2.52 | 0.00 −2.48 −0.44 | 0.27 | 0.00 |
| O91 | 2.80 | −1.42 1.80 −1.60 | 0.08 | 0.00 |
| O103 | 2.97 | 1.37 2.05 1.65 | 0.20 | 0.02 |
| O99 | 3.01 | 1.58 2.01 −1.58 | 0.07 | 0.00 |
| O55 | 3.01 | −1.37 −2.04 1.73 | 0.10 | 0.00 |
| O57 | 3.04 | −3.03 −0.24 −0.05 | 0.02 | 0.00 |
| O53 | 3.04 | 0.66 0.42 2.94 | 0.06 | 0.03 |
| O51 | 3.06 | −1.50 −2.11 −1.62 | 0.05 | 0.00 |
| N45 | 3.42 | 0.99 1.64 2.83 | 0.09 | 0.15 |

VASP's levels round the last filled one were these, in eV.

```
 spin component 1
 k-point     1 :       0.2300   -0.2300    0.2920
  band No.  band energies     occupation
    252       1.2848      1.00000
    253       1.3058      1.00000
    254       1.3459      1.00000
    255       1.3903      1.00000
    256       1.5574      1.00000
    257       3.3806      0.99978
    258       3.4801      0.00022
    259       3.5652      0.00000
    260       3.5896      0.00000
    261       3.6061      0.00000
    262       3.6229      0.00000
    263       3.6483      0.00000
 spin component 2
 k-point     1 :       0.2300   -0.2300    0.2920
  band No.  band energies     occupation
    251       1.2749      1.00000
    252       1.2869      1.00000
    253       1.3081      1.00000
    254       1.3483      1.00000
    255       1.3914      1.00000
    256       1.5581      1.00000
    257       3.5249      0.00000
    258       3.6421      0.00000
    259       3.6680      0.00000
    260       3.6913      0.00000
    261       3.7207      0.00000
    262       3.7590      0.00000
```

The mean potential at the atoms differs from the perfect cell's so that −0.043 eV is added to each, and the perfect cell's highest filled level, 1.626 eV, is taken away. The shares are from VASP's projections on the atoms.

| Spin | Band | Level (eV) | Filling | Atoms spanned | Largest shares |
|---|---|---|---|---|---|
| up | 257 | 1.71 | 1.00 | 23.2 | N45 14%, N43 8%, O53 5% |
| up | 258 | 1.81 | 0.00 | 29.7 | N33 9%, N39 7%, N38 6% |
| down | 256 | −0.11 | 1.00 | 14.1 | O97 10%, O65 10%, O105 9% |
| down | 257 | 1.86 | 0.00 | 31.8 | N38 7%, N46 6%, N39 6% |

The orbital that holds the electron, or part of it, spans 23.2 atoms and lies near the conduction band's edge, so the electron has gone to the band. From this start the defect doesn't localise that carrier, so this isn't counted as a charge state of its own. The carrier is taken as free, which leaves out any weaker binding.

##### Its transition levels

Only charge +1 counts as a state of its own, so no level is found.

#### The Si-on-N substitute, on site N1

##### Charge 0

VASP printed this energy after each step of the relaxation, in eV, and then these last iterations.

```
   1 F= -.79667498E+03 E0= -.79667498E+03  d E =-.271797E-07  mag=     0.9919
   1 F= -.79621355E+03 E0= -.79621355E+03  d E =-.796214E+03  mag=     1.0000
   2 F= -.79703717E+03 E0= -.79703717E+03  d E =-.797037E+03  mag=     1.0000
   3 F= -.79693841E+03 E0= -.79693841E+03  d E =-.796938E+03  mag=     1.0000
   4 F= -.79728478E+03 E0= -.79728478E+03  d E =-.797285E+03  mag=     1.0000
   5 F= -.79719854E+03 E0= -.79719854E+03  d E =-.797199E+03  mag=     1.0000
   6 F= -.79737163E+03 E0= -.79737163E+03  d E =-.797372E+03  mag=     1.0000
   7 F= -.79729658E+03 E0= -.79729658E+03  d E =-.797297E+03  mag=     1.0000
   8 F= -.79739897E+03 E0= -.79739897E+03  d E =-.797399E+03  mag=     1.0000
   9 F= -.79738062E+03 E0= -.79738062E+03  d E =-.797381E+03  mag=     1.0000
  10 F= -.79740388E+03 E0= -.79740388E+03  d E =-.797404E+03  mag=     1.0000
  11 F= -.79737481E+03 E0= -.79737481E+03  d E =-.797375E+03  mag=     1.0000
  12 F= -.79740783E+03 E0= -.79740783E+03  d E =-.797408E+03  mag=     1.0000
  13 F= -.79740155E+03 E0= -.79740155E+03  d E =-.797402E+03  mag=     1.0000
  14 F= -.79740966E+03 E0= -.79740966E+03  d E =-.797410E+03  mag=     1.0000
  15 F= -.79739573E+03 E0= -.79739573E+03  d E =-.797396E+03  mag=     1.0000
  16 F= -.79741195E+03 E0= -.79741195E+03  d E =-.797412E+03  mag=     1.0000
  17 F= -.79740508E+03 E0= -.79740508E+03  d E =-.797405E+03  mag=     1.0000
  18 F= -.79741292E+03 E0= -.79741292E+03  d E =-.797413E+03  mag=     1.0000
  19 F= -.79740888E+03 E0= -.79740888E+03  d E =-.797409E+03  mag=     1.0000
   1 F= -.79740883E+03 E0= -.79740883E+03  d E =-.311250E-09  mag=     1.0000

       N       E                     dE             d eps       ncg     rms          rms(c)
DAV:   1    -0.797408909698E+03   -0.79741E+03   -0.87252E-04   752   0.102E-01    0.599E-02
DAV:   2    -0.797408818414E+03    0.91284E-04   -0.44709E-04   640   0.741E-02    0.287E-02
DAV:   3    -0.797408828088E+03   -0.96744E-05   -0.27197E-04   560   0.360E-02    0.229E-02
DAV:   4    -0.797408826189E+03    0.18995E-05   -0.45126E-05   560   0.155E-02
   1 F= -.79740883E+03 E0= -.79740883E+03  d E =-.311250E-09  mag=     1.0000

  free  energy   TOTEN  =      -797.40882619 eV
  energy  without entropy=     -797.40882619  energy(sigma->0) =     -797.40882619
```

It started from PET-MAD's structure, with the bonds round one or two ions bent to hold the extra charge, slightly shaken. In 21 steps F fell by 0.73 eV, E0 ended at −797.4088 eV, and the largest force ended at 0.196 eV/Å. The cell's moment is 1.00 μB. The relaxation and the second sampling of k took 44 min of wall time on 16 CPU cores.

Its atoms are Li 1 to 32, N 33 to 47, O 48 to 111, Mg 112 to 119 and Si 120. These are the relaxed atoms nearest to the defect, and any others that moved far or hold much spin, with the moments that VASP found in their spheres.

| Atom | From the defect (Å) | Offset x, y, z (Å) | Moved (Å) | Moment (μB) |
|---|---|---|---|---|
| Si120 (the defect's) | 0.00 | 0.00 0.00 0.00 | 0.40 | 0.00 |
| O48 | 1.56 | −0.14 0.91 1.26 | 0.14 | 0.00 |
| O69 | 1.58 | 0.33 −1.54 0.15 | 0.49 | 0.00 |
| O55 | 1.59 | −0.80 0.36 −1.33 | 0.49 | 0.00 |
| O79 | 2.03 | 1.89 0.42 −0.62 | 0.48 | 0.00 |
| Li15 | 2.51 | −0.83 −1.83 −1.51 | 0.08 | 0.00 |
| N38 | 2.73 | 2.70 0.06 0.36 | 0.13 | 0.00 |
| Li2 | 2.87 | −0.92 2.29 −1.48 | 0.09 | 0.00 |
| Li10 | 2.92 | 1.90 −1.82 −1.26 | 0.42 | 0.00 |
| Li16 | 2.93 | 0.15 −2.24 1.88 | 0.21 | 0.00 |
| Li13 | 3.06 | 0.54 0.29 −3.00 | 0.15 | 0.00 |
| Li4 | 3.07 | 1.21 1.87 2.11 | 0.11 | 0.00 |
| Li8 | 3.13 | −1.60 1.76 2.04 | 0.20 | 0.00 |
| O109 | 3.18 | −2.94 −1.15 0.33 | 0.10 | 0.00 |

VASP's levels round the last filled one were these, in eV.

```
 spin component 1
 k-point     1 :       0.2300   -0.2300    0.2920
  band No.  band energies     occupation
    251       1.2461      1.00000
    252       1.2592      1.00000
    253       1.2934      1.00000
    254       1.3218      1.00000
    255       1.3646      1.00000
    256       1.4293      1.00000
    257       3.1333      0.00000
    258       3.5303      0.00000
    259       3.5903      0.00000
    260       3.6701      0.00000
    261       3.6913      0.00000
    262       3.7161      0.00000
 spin component 2
 k-point     1 :       0.2300   -0.2300    0.2920
  band No.  band energies     occupation
    250       1.3061      1.00000
    251       1.3352      1.00000
    252       1.3605      1.00000
    253       1.4025      1.00000
    254       1.4214      1.00000
    255       1.5403      1.00000
    256       1.7072      0.00000
    257       3.1335      0.00000
    258       3.5309      0.00000
    259       3.5905      0.00000
    260       3.6701      0.00000
    261       3.6917      0.00000
```

The mean potential at the atoms differs from the perfect cell's so that −0.099 eV is added to each, and the perfect cell's highest filled level, 1.626 eV, is taken away. The shares are from VASP's projections on the atoms.

| Spin | Band | Level (eV) | Filling | Atoms spanned | Largest shares |
|---|---|---|---|---|---|
| up | 256 | −0.30 | 1.00 | 16.6 | O57 10%, O49 9%, O67 7% |
| up | 257 | 1.41 | 0.00 | 3.8 | N38 41%, O77 21%, O72 20% |
| down | 255 | −0.18 | 1.00 | 16.2 | O57 11%, O73 8%, O51 8% |
| down | 256 | −0.02 | 0.00 | 16.4 | O73 10%, O65 9%, O107 8% |
| down | 257 | 1.41 | 0.00 | 3.9 | N38 41%, O77 21%, O72 20% |

The orbital that holds the hole, or part of it, spans 16.4 atoms and lies near the valence band's edge, so the hole has gone to the band. From this start the defect doesn't localise that carrier, so this isn't counted as a charge state of its own. The carrier is taken as free, which leaves out any weaker binding.

##### Charge −1

VASP printed this energy after each step of the relaxation, in eV, and then these last iterations.

```
   1 F= -.78507456E+03 E0= -.78507456E+03  d E =-.196747E-30
   1 F= -.79497814E+03 E0= -.79497814E+03  d E =-.794978E+03
   2 F= -.79489682E+03 E0= -.79489682E+03  d E =-.794897E+03
   3 F= -.79529549E+03 E0= -.79529549E+03  d E =-.795295E+03
   4 F= -.79541419E+03 E0= -.79541419E+03  d E =-.795414E+03
   5 F= -.79512282E+03 E0= -.79512282E+03  d E =-.795123E+03
   6 F= -.79553535E+03 E0= -.79553535E+03  d E =-.795535E+03
   7 F= -.79551217E+03 E0= -.79551217E+03  d E =-.795512E+03
   8 F= -.79559457E+03 E0= -.79559457E+03  d E =-.795595E+03
   9 F= -.79547355E+03 E0= -.79547355E+03  d E =-.795474E+03
  10 F= -.79562754E+03 E0= -.79562754E+03  d E =-.795628E+03
  11 F= -.79556919E+03 E0= -.79556919E+03  d E =-.795569E+03
  12 F= -.79564265E+03 E0= -.79564265E+03  d E =-.795643E+03
  13 F= -.79563971E+03 E0= -.79563971E+03  d E =-.795640E+03
  14 F= -.79562848E+03 E0= -.79562848E+03  d E =-.795628E+03
  15 F= -.79562893E+03 E0= -.79562893E+03  d E =-.795629E+03
  16 F= -.79559415E+03 E0= -.79559415E+03  d E =-.795594E+03
  17 F= -.79564989E+03 E0= -.79564989E+03  d E =-.795650E+03
  18 F= -.79566762E+03 E0= -.79566762E+03  d E =-.795668E+03
  19 F= -.79567360E+03 E0= -.79567360E+03  d E =-.795674E+03
  20 F= -.79566535E+03 E0= -.79566535E+03  d E =-.795665E+03
  21 F= -.79566995E+03 E0= -.79566995E+03  d E =-.795670E+03
  22 F= -.79563023E+03 E0= -.79563023E+03  d E =-.795630E+03
  23 F= -.79568950E+03 E0= -.79568950E+03  d E =-.795690E+03
  24 F= -.79565381E+03 E0= -.79565381E+03  d E =-.795654E+03
  25 F= -.79569000E+03 E0= -.79569000E+03  d E =-.795690E+03
  26 F= -.79568113E+03 E0= -.79568113E+03  d E =-.795681E+03
  27 F= -.79568581E+03 E0= -.79568581E+03  d E =-.795686E+03
  28 F= -.79566292E+03 E0= -.79566292E+03  d E =-.795663E+03
  29 F= -.79568778E+03 E0= -.79568778E+03  d E =-.795688E+03
  30 F= -.79566482E+03 E0= -.79566482E+03  d E =-.795665E+03
   1 F= -.79568768E+03 E0= -.79568768E+03  d E =-.916591E-32

       N       E                     dE             d eps       ncg     rms          rms(c)
...
DAV:   3    -0.795687479645E+03    0.26924E+00   -0.10160E+00   556   0.298E+00    0.920E-01
DAV:   4    -0.795690110627E+03   -0.26310E-02   -0.21429E-01   576   0.127E+00    0.527E-01
DAV:   5    -0.795688842129E+03    0.12685E-02   -0.42165E-02   560   0.509E-01    0.222E-01
DAV:   6    -0.795688029968E+03    0.81216E-03   -0.55657E-03   560   0.195E-01    0.143E-01
DAV:   7    -0.795687730034E+03    0.29993E-03   -0.17034E-03   528   0.158E-01    0.502E-02
DAV:   8    -0.795687679529E+03    0.50505E-04   -0.63153E-04   344   0.774E-02
   1 F= -.79568768E+03 E0= -.79568768E+03  d E =-.916591E-32

  free  energy   TOTEN  =      -795.68767953 eV
  energy  without entropy=     -795.68767953  energy(sigma->0) =     -795.68767953
```

At this charge every ion could keep its nominal one. It started from the perfect crystal's positions, slightly shaken. In 32 steps F fell by 10.61 eV, E0 ended at −795.6877 eV, and the largest force ended at 0.236 eV/Å. Its electrons are even in number, and this run had no unpaired spins. The relaxation and the second sampling of k took 28 min of wall time on 16 CPU cores.

Its atoms are Li 1 to 32, N 33 to 47, O 48 to 111, Mg 112 to 119 and Si 120. These are the relaxed atoms nearest to the defect, and any others that moved far.

| Atom | From the defect (Å) | Offset x, y, z (Å) | Moved (Å) |
|---|---|---|---|
| Si120 (the defect's) | 0.00 | 0.00 0.00 0.00 | 0.40 |
| O48 | 1.57 | −0.12 0.92 1.26 | 0.15 |
| O69 | 1.57 | 0.32 −1.53 0.17 | 0.48 |
| O55 | 1.59 | −0.79 0.35 −1.33 | 0.50 |
| O79 | 2.03 | 1.89 0.41 −0.60 | 0.48 |
| Li15 | 2.52 | −0.83 −1.82 −1.54 | 0.07 |
| N38 | 2.74 | 2.71 0.05 0.37 | 0.13 |
| Li2 | 2.87 | −0.92 2.28 −1.48 | 0.11 |
| Li16 | 2.94 | 0.15 −2.24 1.89 | 0.20 |
| Li10 | 2.98 | 1.96 −1.82 −1.31 | 0.35 |
| Li13 | 3.07 | 0.53 0.26 −3.01 | 0.16 |
| Li4 | 3.08 | 1.24 1.88 2.11 | 0.08 |
| Li8 | 3.12 | −1.57 1.76 2.04 | 0.22 |
| O109 | 3.19 | −2.95 −1.15 0.34 | 0.08 |

VASP's levels round the last filled one were these, in eV.

```
 k-point     1 :       0.2300   -0.2300    0.2920
  band No.  band energies     occupation
    251       1.4400      2.00000
    252       1.4592      2.00000
    253       1.5044      2.00000
    254       1.5226      2.00000
    255       1.5844      2.00000
    256       1.7152      2.00000
    257       3.0587      0.00000
    258       3.4716      0.00000
    259       3.5408      0.00000
    260       3.6094      0.00000
    261       3.6413      0.00000
    262       3.6649      0.00000
```

The mean potential at the atoms differs from the perfect cell's so that −0.124 eV is added to each, and the perfect cell's highest filled level, 1.626 eV, is taken away. The shares are from VASP's projections on the atoms.

| Band | Level (eV) | Filling | Atoms spanned | Largest shares |
|---|---|---|---|---|
| 256 | −0.03 | 1.00 | 16.1 | O73 11%, O65 11%, O107 7% |
| 257 | 1.31 | 0.00 | 3.9 | N38 41%, O77 21%, O72 19% |

VASP's potentials at the atoms were these, in eV.

```
       1 -26.8673       2 -26.6793       3 -26.9289       4 -27.8104       5 -26.8485
       6 -26.9815       7 -27.1108       8 -27.7901       9 -27.1034      10 -27.1270
      11 -26.7800      12 -28.6060      13 -26.7018      14 -26.7863      15 -26.3918
      16 -28.0039      17 -27.1956      18 -27.0391      19 -26.6699      20 -28.5728
      21 -26.7922      22 -26.8877      23 -26.9652      24 -28.5431      25 -27.1283
      26 -27.1409      27 -26.9574      28 -28.5453      29 -26.8706      30 -27.0868
      31 -27.0113      32 -28.5814      33 -76.9443      34 -76.8160      35 -76.8795
      36 -76.8201      37 -76.8164      38 -77.3137      39 -76.8255      40 -76.9455
      41 -76.8907      42 -76.8269      43 -76.9430      44 -76.9031      45 -77.0273
      46 -76.8950      47 -77.0042      48 -75.2928      49 -73.7915      50 -78.6149
      51 -73.7551      52 -78.7021      53 -78.6855      54 -78.5938      55 -75.6859
      56 -78.5349      57 -73.7173      58 -78.6608      59 -73.9250      60 -78.7297
      61 -78.6312      62 -78.7348      63 -78.5806      64 -78.6146      65 -73.7335
      66 -78.5333      67 -73.8711      68 -78.6182      69 -75.0553      70 -78.6817
      71 -78.6312      72 -79.3229      73 -73.7232      74 -78.5572      75 -73.9704
      76 -78.6265      77 -79.2983      78 -78.6160      79 -79.1834      80 -78.7009
      81 -73.9240      82 -78.6803      83 -74.0326      84 -78.7527      85 -78.5917
      86 -78.8262      87 -78.7323      88 -78.5330      89 -74.0456      90 -78.6153
      91 -73.9148      92 -78.6687      93 -78.5620      94 -78.6773      95 -78.6138
      96 -78.6471      97 -73.9179      98 -78.7260      99 -73.9143     100 -78.8130
     101 -78.7136     102 -78.7213     103 -78.7117     104 -78.6418     105 -73.9645
     106 -78.7537     107 -73.8555     108 -78.8115     109 -78.6950     110 -78.7680
     111 -78.7074     112 -39.4179     113 -39.3496     114 -39.3106     115 -39.3483
     116 -39.4576     117 -39.4056     118 -39.3912     119 -39.3560     120 -89.1485
```

The point-charge model gives +0.250 eV for the images. Beyond 5.15 Å the 61 far atoms' potentials differ from the model's by −0.099 V, with a scatter of 0.066 V. So E_corr = 0.250 − (−1)(−0.099) = +0.150 eV.

E_defect − E_perfect = −795.6877 − (−792.0967) = −3.591 eV.

With the second sampling of k the same atoms gave this.

```
   1 F= -.79569825E+03 E0= -.79569825E+03  d E =-.207084E-34
```

There the difference is −795.6983 − (−792.1064) = −3.592 eV. The error bar is √(0.001² + 0.066² + 0.008²), which is rounded to 0.07 eV.

Against the pure elements, with E_F = 0, E_f = −3.591 + (0.150) + (−8.919) − (−8.703) + (−1)(0.888) = −4.55 ± 0.07 eV. It becomes −4.55 + (−1.53) − (−8.73) = 2.66 eV when O-rich and −4.55 + (0.06) − (−7.46) = 2.98 eV when O-poor.

##### Its transition levels

Only charge −1 counts as a state of its own, so no level is found.

#### The H interstitial, from void 6

##### Charge +1

VASP printed this energy after each step of the relaxation, in eV, and then these last iterations.

```
   1 F= -.79908163E+03 E0= -.79908163E+03  d E =-.745583E-29
   1 F= -.79745005E+03 E0= -.79745005E+03  d E =-.797450E+03
   2 F= -.79918027E+03 E0= -.79918027E+03  d E =-.799180E+03
   3 F= -.79893845E+03 E0= -.79893845E+03  d E =-.798938E+03
   4 F= -.79925619E+03 E0= -.79925619E+03  d E =-.799256E+03
   5 F= -.79906395E+03 E0= -.79906395E+03  d E =-.799064E+03
   6 F= -.79928394E+03 E0= -.79928394E+03  d E =-.799284E+03
   7 F= -.79919707E+03 E0= -.79919707E+03  d E =-.799197E+03
   8 F= -.79929220E+03 E0= -.79929220E+03  d E =-.799292E+03
   9 F= -.79925859E+03 E0= -.79925859E+03  d E =-.799259E+03
  10 F= -.79929216E+03 E0= -.79929216E+03  d E =-.799292E+03
  11 F= -.79928226E+03 E0= -.79928226E+03  d E =-.799282E+03
  12 F= -.79928181E+03 E0= -.79928181E+03  d E =-.799282E+03
  13 F= -.79925348E+03 E0= -.79925348E+03  d E =-.799253E+03
  14 F= -.79929265E+03 E0= -.79929265E+03  d E =-.799293E+03
  15 F= -.79926014E+03 E0= -.79926014E+03  d E =-.799260E+03
   1 F= -.79929280E+03 E0= -.79929280E+03  d E =-.558009E-33

       N       E                     dE             d eps       ncg     rms          rms(c)
...
DAV:   2    -0.799617058371E+03    0.64412E+00   -0.18574E+00   560   0.336E+00    0.272E+00
DAV:   3    -0.799282975625E+03    0.33408E+00   -0.12805E+00   548   0.283E+00    0.778E-01
DAV:   4    -0.799293989594E+03   -0.11014E-01   -0.26204E-01   560   0.124E+00    0.457E-01
DAV:   5    -0.799293731134E+03    0.25846E-03   -0.37273E-02   560   0.458E-01    0.218E-01
DAV:   6    -0.799293008734E+03    0.72240E-03   -0.51771E-03   552   0.168E-01    0.152E-01
DAV:   7    -0.799292800538E+03    0.20820E-03   -0.20006E-03   416   0.128E-01
   1 F= -.79929280E+03 E0= -.79929280E+03  d E =-.558009E-33

  free  energy   TOTEN  =      -799.29280054 eV
  energy  without entropy=     -799.29280054  energy(sigma->0) =     -799.29280054
```

At this charge every ion could keep its nominal one. It started from PET-MAD's structure, slightly shaken. In 17 steps F fell by 0.21 eV, E0 ended at −799.2928 eV, and the largest force ended at 0.258 eV/Å. Its electrons are even in number, and this run had no unpaired spins. The relaxation and the second sampling of k took 17 min of wall time on 16 CPU cores.

Its atoms are H 1, Li 2 to 33, N 34 to 49, O 50 to 113 and Mg 114 to 121. These are the relaxed atoms nearest to the defect, and any others that moved far.

| Atom | From the defect (Å) | Offset x, y, z (Å) | Moved (Å) |
|---|---|---|---|
| H1 (the defect's) | 0.00 | 0.00 0.00 0.00 |  |
| O69 | 0.97 | 0.27 0.33 0.87 | 0.12 |
| O72 | 2.02 | −0.46 −0.40 −1.92 | 0.12 |
| Li23 | 2.10 | 2.06 0.31 −0.25 | 0.30 |
| Li10 | 2.19 | −2.06 0.30 −0.70 | 0.90 |
| Li20 | 2.54 | 0.15 −2.11 1.41 | 0.26 |
| O94 | 2.56 | −1.25 −2.08 −0.80 | 0.08 |
| Mg117 | 2.56 | −1.38 0.19 2.15 | 0.14 |
| N43 | 2.61 | −0.79 −1.63 −1.88 | 0.07 |
| Mg116 | 2.68 | 0.22 2.36 1.26 | 0.10 |
| O70 | 2.71 | −1.40 2.16 −0.82 | 0.06 |
| O54 | 2.79 | 1.81 −1.95 −0.83 | 0.03 |
| O110 | 2.86 | 1.67 2.17 −0.82 | 0.05 |
| Li22 | 2.91 | 1.83 0.21 2.25 | 0.07 |

VASP's levels round the last filled one were these, in eV.

```
 k-point     1 :       0.2300   -0.2300    0.2920
  band No.  band energies     occupation
    251       1.3317      2.00000
    252       1.3649      2.00000
    253       1.3744      2.00000
    254       1.4358      2.00000
    255       1.4873      2.00000
    256       1.6407      2.00000
    257       3.4188      0.00000
    258       3.4832      0.00000
    259       3.5644      0.00000
    260       3.6202      0.00000
    261       3.6450      0.00000
    262       3.6723      0.00000
```

The mean potential at the atoms differs from the perfect cell's so that −0.013 eV is added to each, and the perfect cell's highest filled level, 1.626 eV, is taken away. The shares are from VASP's projections on the atoms.

| Band | Level (eV) | Filling | Atoms spanned | Largest shares |
|---|---|---|---|---|
| 256 | 0.00 | 1.00 | 15.1 | O91 9%, O51 9%, O85 9% |
| 257 | 1.78 | 0.00 | 15.5 | N45 16%, N43 14%, O64 6% |

VASP's potentials at the atoms were these, in eV.

```
       1 -39.5911       2 -27.0636       3 -26.9789       4 -26.6431       5 -28.4213
       6 -26.7953       7 -27.0304       8 -26.8230       9 -28.4484      10 -27.9398
      11 -27.0574      12 -26.8248      13 -28.5505      14 -26.8677      15 -26.8926
      16 -26.8614      17 -28.4688      18 -27.0793      19 -26.9606      20 -26.8188
      21 -28.4739      22 -27.2133      23 -27.3948      24 -26.8767      25 -28.4114
      26 -26.9696      27 -26.9889      28 -26.7374      29 -28.3628      30 -26.8381
      31 -26.9117      32 -26.9683      33 -28.4184      34 -76.8120      35 -76.8019
      36 -76.7688      37 -76.9068      38 -76.7721      39 -76.8521      40 -76.8181
      41 -77.0307      42 -76.8047      43 -77.0237      44 -76.8210      45 -77.0785
      46 -76.7925      47 -76.9795      48 -76.8014      49 -76.8157      50 -78.5462
      51 -73.8206      52 -78.6819      53 -73.9379      54 -78.7100      55 -78.5911
      56 -78.6632      57 -78.6224      58 -78.4984      59 -73.9177      60 -78.5450
      61 -74.1166      62 -78.5916      63 -78.6023      64 -78.8507      65 -78.5615
      66 -78.5171      67 -73.8393      68 -78.7638      69 -76.5009      70 -78.7828
      71 -78.5812      72 -78.7976      73 -78.5712      74 -78.5661      75 -74.0431
      76 -78.6111      77 -73.9556      78 -78.6436      79 -78.6063      80 -78.8744
      81 -78.6354      82 -78.5280      83 -73.9497      84 -78.8183      85 -73.9229
      86 -78.8891      87 -78.5634      88 -78.7659      89 -78.5933      90 -78.5521
      91 -73.8055      92 -78.7956      93 -73.9844      94 -78.8296      95 -78.5431
      96 -78.7156      97 -78.6071      98 -78.5432      99 -74.0014     100 -78.5513
     101 -73.9094     102 -78.6151     103 -78.5940     104 -78.5654     105 -78.6043
     106 -78.5549     107 -73.8443     108 -78.7155     109 -73.9717     110 -78.7908
     111 -78.5964     112 -78.5948     113 -78.5947     114 -39.3862     115 -39.4850
     116 -39.8128     117 -39.6805     118 -39.4131     119 -39.5014     120 -39.3599
     121 -39.3319
```

The point-charge model gives +0.250 eV for the images. Beyond 5.15 Å the 60 far atoms' potentials differ from the model's by −0.018 V, with a scatter of 0.050 V. So E_corr = 0.250 − (+1)(−0.018) = +0.268 eV.

E_defect − E_perfect = −799.2928 − (−792.0967) = −7.196 eV.

With the second sampling of k the same atoms gave this.

```
   1 F= -.79930268E+03 E0= -.79930268E+03  d E =-.137060E-13
```

There the difference is −799.3027 − (−792.1064) = −7.196 eV. The error bar is √(0.000² + 0.050² + 0.006²), which is rounded to 0.05 eV.

Against the pure elements, with E_F = 0, E_f = −7.196 + (0.268) − (−3.410) + (+1)(0.888) = −2.63 ± 0.05 eV. It becomes −2.63 − (−1.48) = −1.15 eV when O-rich and −2.63 − (−1.16) = −1.47 eV when O-poor.

##### Charge 0

VASP printed this energy after each step of the relaxation, in eV, and then these last iterations.

```
   1 F= -.79528911E+03 E0= -.79528900E+03  d E =-.213830E-03  mag=     0.9998
   1 F= -.79448227E+03 E0= -.79448191E+03  d E =-.794482E+03  mag=     0.9999
   2 F= -.79566286E+03 E0= -.79566265E+03  d E =-.795663E+03  mag=     1.0000
   3 F= -.79496446E+03 E0= -.79496415E+03  d E =-.794964E+03  mag=     1.0000
   4 F= -.79580637E+03 E0= -.79580621E+03  d E =-.795806E+03  mag=     1.0000
   5 F= -.79552446E+03 E0= -.79552434E+03  d E =-.795524E+03  mag=     1.0000
   6 F= -.79587195E+03 E0= -.79587185E+03  d E =-.795872E+03  mag=     1.0000
   7 F= -.79579681E+03 E0= -.79579668E+03  d E =-.795797E+03  mag=     1.0000
   8 F= -.79589420E+03 E0= -.79589407E+03  d E =-.795894E+03  mag=     1.0000
   9 F= -.79583772E+03 E0= -.79583765E+03  d E =-.795838E+03  mag=     1.0000
  10 F= -.79590797E+03 E0= -.79590786E+03  d E =-.795908E+03  mag=     1.0000
  11 F= -.79588343E+03 E0= -.79588334E+03  d E =-.795883E+03  mag=     1.0000
  12 F= -.79591310E+03 E0= -.79591301E+03  d E =-.795913E+03  mag=     1.0000
  13 F= -.79590078E+03 E0= -.79590072E+03  d E =-.795901E+03  mag=     1.0000
  14 F= -.79591076E+03 E0= -.79591071E+03  d E =-.795911E+03  mag=     1.0000
  15 F= -.79587278E+03 E0= -.79587273E+03  d E =-.795873E+03  mag=     1.0000
  16 F= -.79591448E+03 E0= -.79591444E+03  d E =-.795914E+03  mag=     1.0000
  17 F= -.79590698E+03 E0= -.79590697E+03  d E =-.795907E+03  mag=     1.0000
  18 F= -.79591362E+03 E0= -.79591361E+03  d E =-.795914E+03  mag=     1.0000
  19 F= -.79587746E+03 E0= -.79587744E+03  d E =-.795877E+03  mag=     1.0000
   1 F= -.79591358E+03 E0= -.79591357E+03  d E =-.214867E-04  mag=     1.0000

       N       E                     dE             d eps       ncg     rms          rms(c)
...
DAV:   6    -0.795912874846E+03    0.47624E-02   -0.34752E-02  1160   0.409E-01    0.293E-01
DAV:   7    -0.795914877329E+03   -0.20025E-02   -0.19147E-02  1064   0.241E-01    0.488E-01
DAV:   8    -0.795913502293E+03    0.13750E-02   -0.93324E-03  1112   0.196E-01    0.180E-01
DAV:   9    -0.795913875542E+03   -0.37325E-03   -0.57188E-03   992   0.131E-01    0.277E-01
DAV:  10    -0.795913442572E+03    0.43297E-03   -0.23286E-03   704   0.104E-01    0.503E-02
DAV:  11    -0.795913584199E+03   -0.14163E-03   -0.57376E-04   616   0.427E-02
   1 F= -.79591358E+03 E0= -.79591357E+03  d E =-.214867E-04  mag=     1.0000

  free  energy   TOTEN  =      -795.91358420 eV
  energy  without entropy=     -795.91356271  energy(sigma->0) =     -795.91357346
```

It has 1 electron more than the nominal charges would give. It started from PET-MAD's structure, with the bonds round one or two ions bent to hold the extra charge, slightly shaken. In 21 steps F fell by 0.62 eV, E0 ended at −795.9136 eV, and the largest force ended at 0.168 eV/Å. The cell's moment is 1.00 μB. The relaxation and the second sampling of k took 47 min of wall time on 16 CPU cores.

Its atoms are H 1, Li 2 to 33, N 34 to 49, O 50 to 113 and Mg 114 to 121. These are the relaxed atoms nearest to the defect, and any others that moved far or hold much spin, with the moments that VASP found in their spheres.

| Atom | From the defect (Å) | Offset x, y, z (Å) | Moved (Å) | Moment (μB) |
|---|---|---|---|---|
| H1 (the defect's) | 0.00 | 0.00 0.00 0.00 |  | 0.00 |
| O69 | 0.97 | 0.31 0.33 0.86 | 0.12 | 0.00 |
| O72 | 1.99 | −0.53 −0.40 −1.88 | 0.20 | 0.02 |
| Li23 | 2.11 | 2.07 0.30 −0.26 | 0.28 | 0.00 |
| Li10 | 2.22 | −2.07 0.31 −0.74 | 0.95 | 0.00 |
| O94 | 2.51 | −1.13 −2.13 −0.68 | 0.23 | 0.03 |
| Li20 | 2.52 | 0.16 −2.12 1.34 | 0.27 | 0.00 |
| Mg117 | 2.53 | −1.35 0.18 2.13 | 0.14 | 0.00 |
| N43 | 2.59 | −0.79 −1.65 −1.82 | 0.14 | 0.15 |
| Mg116 | 2.66 | 0.25 2.34 1.24 | 0.09 | 0.00 |
| O70 | 2.71 | −1.39 2.17 −0.82 | 0.08 | 0.01 |
| O110 | 2.84 | 1.66 2.15 −0.82 | 0.06 | 0.00 |
| O54 | 2.85 | 1.90 −1.98 −0.80 | 0.08 | 0.01 |
| Li22 | 2.91 | 1.86 0.19 2.23 | 0.06 | 0.00 |
| N45 | 4.56 | −3.79 −1.59 −1.96 | 0.05 | 0.18 |

VASP's levels round the last filled one were these, in eV.

```
 spin component 1
 k-point     1 :       0.2300   -0.2300    0.2920
  band No.  band energies     occupation
    252       1.2997      1.00000
    253       1.3138      1.00000
    254       1.3616      1.00000
    255       1.4269      1.00000
    256       1.5799      1.00000
    257       3.3455      0.99980
    258       3.4456      0.00020
    259       3.5606      0.00000
    260       3.5851      0.00000
    261       3.6107      0.00000
    262       3.6438      0.00000
    263       3.6799      0.00000
 spin component 2
 k-point     1 :       0.2300   -0.2300    0.2920
  band No.  band energies     occupation
    251       1.2817      1.00000
    252       1.3010      1.00000
    253       1.3169      1.00000
    254       1.3635      1.00000
    255       1.4276      1.00000
    256       1.5810      1.00000
    257       3.5086      0.00000
    258       3.6337      0.00000
    259       3.6649      0.00000
    260       3.6758      0.00000
    261       3.7169      0.00000
    262       3.7390      0.00000
```

The mean potential at the atoms differs from the perfect cell's so that −0.050 eV is added to each, and the perfect cell's highest filled level, 1.626 eV, is taken away. The shares are from VASP's projections on the atoms.

| Spin | Band | Level (eV) | Filling | Atoms spanned | Largest shares |
|---|---|---|---|---|---|
| up | 257 | 1.67 | 1.00 | 15.3 | N45 16%, N43 14%, O84 6% |
| up | 258 | 1.77 | 0.00 | 18.5 | N41 15%, N47 10%, O80 6% |
| down | 256 | −0.09 | 1.00 | 15.9 | O85 10%, O91 8%, O109 8% |
| down | 257 | 1.83 | 0.00 | 29.3 | N41 8%, N47 8%, N40 5% |

E_defect − E_perfect = −795.9136 − (−792.0967) = −3.817 eV.

With the second sampling of k the same atoms gave this.

```
   1 F= -.79592525E+03 E0= -.79592523E+03  d E =-.263482E-04  mag=     1.0000
```

There the difference is −795.9252 − (−792.1064) = −3.819 eV. The error bar is √(0.002² + 0.007²), which is rounded to 0.01 eV.

Against the pure elements, with E_F = 0, E_f = −3.817 − (−3.410) = −0.41 ± 0.01 eV. It becomes −0.41 − (−1.48) = 1.07 eV when O-rich and −0.41 − (−1.16) = 0.75 eV when O-poor.

##### Charge −1

VASP printed this energy after each step of the relaxation, in eV, and then these last iterations.

```
   1 F= -.79190557E+03 E0= -.79190550E+03  d E =-.129866E-03
   1 F= -.79008130E+03 E0= -.79008100E+03  d E =-.790081E+03
   2 F= -.79199219E+03 E0= -.79199207E+03  d E =-.791992E+03
   3 F= -.79182039E+03 E0= -.79182026E+03  d E =-.791820E+03
   4 F= -.79218637E+03 E0= -.79218628E+03  d E =-.792186E+03
   5 F= -.79194834E+03 E0= -.79194826E+03  d E =-.791948E+03
   6 F= -.79228519E+03 E0= -.79228509E+03  d E =-.792285E+03
   7 F= -.79222345E+03 E0= -.79222333E+03  d E =-.792223E+03
   8 F= -.79232829E+03 E0= -.79232819E+03  d E =-.792328E+03
   9 F= -.79226135E+03 E0= -.79226127E+03  d E =-.792261E+03
  10 F= -.79234438E+03 E0= -.79234429E+03  d E =-.792344E+03
  11 F= -.79230104E+03 E0= -.79230094E+03  d E =-.792301E+03
  12 F= -.79234117E+03 E0= -.79234108E+03  d E =-.792341E+03
  13 F= -.79233536E+03 E0= -.79233527E+03  d E =-.792335E+03
  14 F= -.79233235E+03 E0= -.79233227E+03  d E =-.792332E+03
  15 F= -.79231369E+03 E0= -.79231360E+03  d E =-.792314E+03
  16 F= -.79231476E+03 E0= -.79231467E+03  d E =-.792315E+03
  17 F= -.79226835E+03 E0= -.79226829E+03  d E =-.792268E+03
   1 F= -.79231479E+03 E0= -.79231469E+03  d E =-.196821E-03
   1 F= -.79234438E+03 E0= -.79234430E+03  d E =-.175865E-03

       N       E                     dE             d eps       ncg     rms          rms(c)
...
DAV:   7    -0.792356280361E+03    0.42194E-01   -0.14873E-01   568   0.958E-01    0.110E+00
DAV:   8    -0.792344812705E+03    0.11468E-01   -0.81487E-02   584   0.636E-01    0.462E-01
DAV:   9    -0.792345161574E+03   -0.34887E-03   -0.19586E-02   568   0.335E-01    0.306E-01
DAV:  10    -0.792345246353E+03   -0.84779E-04   -0.11657E-02   536   0.191E-01    0.262E-01
DAV:  11    -0.792344459587E+03    0.78677E-03   -0.10221E-02   512   0.169E-01    0.151E-01
DAV:  12    -0.792344383172E+03    0.76415E-04   -0.20284E-03   288   0.917E-02
   1 F= -.79234438E+03 E0= -.79234430E+03  d E =-.175865E-03

  free  energy   TOTEN  =      -792.34438317 eV
  energy  without entropy=     -792.34420731  energy(sigma->0) =     -792.34429524
```

It started from PET-MAD's structure, slightly shaken. In 20 steps F fell by 0.44 eV, E0 ended at −792.3443 eV, and the largest force ended at 0.287 eV/Å. Its electrons are even in number, and this run had no unpaired spins. The relaxation and the second sampling of k took 34 min of wall time on 16 CPU cores.

Its atoms are H 1, Li 2 to 33, N 34 to 49, O 50 to 113 and Mg 114 to 121. These are the relaxed atoms nearest to the defect, and any others that moved far.

| Atom | From the defect (Å) | Offset x, y, z (Å) | Moved (Å) |
|---|---|---|---|
| H1 (the defect's) | 0.00 | 0.00 0.00 0.00 |  |
| O69 | 0.97 | 0.27 0.30 0.88 | 0.09 |
| O72 | 2.00 | −0.49 −0.39 −1.90 | 0.16 |
| Li23 | 2.11 | 2.07 0.31 −0.26 | 0.29 |
| Li10 | 2.21 | −2.07 0.30 −0.72 | 0.93 |
| Li20 | 2.50 | 0.15 −2.09 1.36 | 0.24 |
| O94 | 2.53 | −1.19 −2.10 −0.74 | 0.16 |
| Mg117 | 2.56 | −1.37 0.18 2.15 | 0.13 |
| N43 | 2.60 | −0.79 −1.63 −1.86 | 0.11 |
| Mg116 | 2.65 | 0.23 2.35 1.20 | 0.12 |
| O70 | 2.71 | −1.46 2.15 −0.76 | 0.14 |
| O110 | 2.77 | 1.57 2.14 −0.78 | 0.15 |
| O54 | 2.84 | 1.88 −1.97 −0.79 | 0.09 |
| Li22 | 2.91 | 1.84 0.20 2.24 | 0.07 |

VASP's levels round the last filled one were these, in eV.

```
 k-point     1 :       0.2300   -0.2300    0.2920
  band No.  band energies     occupation
    252       1.2675      2.00000
    253       1.2776      2.00000
    254       1.3192      2.00000
    255       1.3728      2.00000
    256       1.5478      2.00000
    257       3.4964      1.99817
    258       3.5845      0.00183
    259       3.6721      0.00000
    260       3.6957      0.00000
    261       3.7193      0.00000
    262       3.7528      0.00000
    263       3.7563      0.00000
```

The mean potential at the atoms differs from the perfect cell's so that −0.084 eV is added to each, and the perfect cell's highest filled level, 1.626 eV, is taken away. The shares are from VASP's projections on the atoms.

| Band | Level (eV) | Filling | Atoms spanned | Largest shares |
|---|---|---|---|---|
| 257 | 1.79 | 1.00 | 44.3 | N45 5%, N41 5%, N43 5% |
| 258 | 1.87 | 0.00 | 39.8 | N45 7%, N43 6%, N41 5% |

The orbital that holds the electron, or part of it, spans 44.3 atoms and lies near the conduction band's edge, so the electron has gone to the band. From this start the defect doesn't localise that carrier, so this isn't counted as a charge state of its own. The carrier is taken as free, which leaves out any weaker binding.

##### Charge −1, another start, started in void 1, away from the host's anions

VASP printed this energy after each step of the relaxation, in eV, and then these last iterations.

```
   1 F= -.78843955E+03 E0= -.78843931E+03  d E =-.479057E-03
   1 F= -.78785943E+03 E0= -.78785910E+03  d E =-.787859E+03
   2 F= -.78899883E+03 E0= -.78899867E+03  d E =-.788999E+03
   3 F= -.78950121E+03 E0= -.78950121E+03  d E =-.789501E+03
   4 F= -.79050535E+03 E0= -.79050535E+03  d E =-.790505E+03
   5 F= -.78804012E+03 E0= -.78804012E+03  d E =-.788040E+03
   6 F= -.79095171E+03 E0= -.79095171E+03  d E =-.790952E+03
   7 F= -.79109723E+03 E0= -.79109723E+03  d E =-.791097E+03
   8 F= -.79099463E+03 E0= -.79099460E+03  d E =-.790995E+03
   9 F= -.79162191E+03 E0= -.79162191E+03  d E =-.791622E+03
  10 F= -.79154183E+03 E0= -.79154178E+03  d E =-.791542E+03
  11 F= -.79186111E+03 E0= -.79186110E+03  d E =-.791861E+03
  12 F= -.79199743E+03 E0= -.79199735E+03  d E =-.791997E+03
  13 F= -.79172675E+03 E0= -.79172660E+03  d E =-.791727E+03
  14 F= -.79206046E+03 E0= -.79206037E+03  d E =-.792060E+03
  15 F= -.79192478E+03 E0= -.79192468E+03  d E =-.791925E+03
  16 F= -.79212605E+03 E0= -.79212593E+03  d E =-.792126E+03
  17 F= -.79197551E+03 E0= -.79197534E+03  d E =-.791976E+03
  18 F= -.79214940E+03 E0= -.79214928E+03  d E =-.792149E+03
  19 F= -.79209020E+03 E0= -.79209007E+03  d E =-.792090E+03
  20 F= -.79217628E+03 E0= -.79217615E+03  d E =-.792176E+03
  21 F= -.79214647E+03 E0= -.79214633E+03  d E =-.792146E+03
  22 F= -.79218693E+03 E0= -.79218680E+03  d E =-.792187E+03
  23 F= -.79218997E+03 E0= -.79218983E+03  d E =-.792190E+03
  24 F= -.79218325E+03 E0= -.79218310E+03  d E =-.792183E+03
  25 F= -.79219403E+03 E0= -.79219389E+03  d E =-.792194E+03
  26 F= -.79216791E+03 E0= -.79216778E+03  d E =-.792168E+03
  27 F= -.79220327E+03 E0= -.79220313E+03  d E =-.792203E+03
  28 F= -.79221061E+03 E0= -.79221047E+03  d E =-.792211E+03
  29 F= -.79221218E+03 E0= -.79221204E+03  d E =-.792212E+03
  30 F= -.79222096E+03 E0= -.79222081E+03  d E =-.792221E+03
  31 F= -.79221682E+03 E0= -.79221664E+03  d E =-.792217E+03
  32 F= -.79222343E+03 E0= -.79222329E+03  d E =-.792223E+03
  33 F= -.79221684E+03 E0= -.79221672E+03  d E =-.792217E+03
  34 F= -.79220325E+03 E0= -.79220310E+03  d E =-.792203E+03
  35 F= -.79221830E+03 E0= -.79221817E+03  d E =-.792218E+03
  36 F= -.79215352E+03 E0= -.79215341E+03  d E =-.792154E+03
  37 F= -.79223825E+03 E0= -.79223811E+03  d E =-.792238E+03
  38 F= -.79225468E+03 E0= -.79225454E+03  d E =-.792255E+03
  39 F= -.79221721E+03 E0= -.79221709E+03  d E =-.792217E+03
  40 F= -.79225683E+03 E0= -.79225668E+03  d E =-.792257E+03
  41 F= -.79224447E+03 E0= -.79224432E+03  d E =-.792244E+03
  42 F= -.79224527E+03 E0= -.79224509E+03  d E =-.792245E+03
  43 F= -.79222500E+03 E0= -.79222485E+03  d E =-.792225E+03
  44 F= -.79225757E+03 E0= -.79225741E+03  d E =-.792258E+03
  45 F= -.79223565E+03 E0= -.79223548E+03  d E =-.792236E+03
   1 F= -.79225755E+03 E0= -.79225737E+03  d E =-.361407E-03

       N       E                     dE             d eps       ncg     rms          rms(c)
...
DAV:   7    -0.792266780478E+03    0.12714E-01   -0.15416E-01   560   0.926E-01    0.963E-01
DAV:   8    -0.792259061830E+03    0.77186E-02   -0.72794E-02   560   0.628E-01    0.451E-01
DAV:   9    -0.792258369367E+03    0.69246E-03   -0.19387E-02   560   0.314E-01    0.288E-01
DAV:  10    -0.792258068112E+03    0.30125E-03   -0.88335E-03   552   0.192E-01    0.207E-01
DAV:  11    -0.792257580824E+03    0.48729E-03   -0.34493E-03   504   0.151E-01    0.109E-01
DAV:  12    -0.792257548976E+03    0.31849E-04   -0.17765E-03   432   0.105E-01
   1 F= -.79225755E+03 E0= -.79225737E+03  d E =-.361407E-03

  free  energy   TOTEN  =      -792.25754898 eV
  energy  without entropy=     -792.25718757  energy(sigma->0) =     -792.25736827
```

It started from the perfect crystal's positions, slightly shaken. In 47 steps F fell by 3.82 eV, E0 ended at −792.2574 eV, and the largest force ended at 0.445 eV/Å. Its electrons are even in number, and this run had no unpaired spins. The relaxation and the second sampling of k took 46 min of wall time on 16 CPU cores.

Its atoms are H 1, Li 2 to 33, N 34 to 49, O 50 to 113 and Mg 114 to 121. These are the relaxed atoms nearest to the defect, and any others that moved far.

| Atom | From the defect (Å) | Offset x, y, z (Å) | Moved (Å) |
|---|---|---|---|
| H1 (the defect's) | 0.00 | 0.00 0.00 0.00 |  |
| O53 | 0.98 | −0.22 0.40 0.86 | 0.02 |
| O80 | 2.08 | 0.46 −0.26 −2.01 | 0.11 |
| Li2 | 2.14 | −2.06 0.42 −0.44 | 0.32 |
| Li15 | 2.20 | 2.06 0.35 −0.69 | 0.87 |
| Li12 | 2.40 | −0.15 −1.99 1.33 | 0.25 |
| O70 | 2.47 | 1.27 −1.93 −0.86 | 0.09 |
| Li14 | 2.53 | 1.44 0.33 2.05 | 0.13 |
| N41 | 2.59 | 0.80 −1.48 −1.97 | 0.07 |
| Mg114 | 2.69 | −0.18 2.44 1.11 | 0.13 |
| O78 | 2.75 | −1.82 −1.85 −0.91 | 0.07 |
| O54 | 2.80 | −1.48 2.23 −0.84 | 0.20 |
| O62 | 2.85 | 1.57 2.22 −0.86 | 0.17 |
| Mg115 | 2.87 | −1.78 0.29 2.23 | 0.07 |

VASP's levels round the last filled one were these, in eV.

```
 k-point     1 :       0.2300   -0.2300    0.2920
  band No.  band energies     occupation
    252       1.2647      2.00000
    253       1.2757      2.00000
    254       1.3180      2.00000
    255       1.3854      2.00000
    256       1.5442      2.00000
    257       3.4876      1.99597
    258       3.5690      0.00403
    259       3.6579      0.00000
    260       3.6830      0.00000
    261       3.7110      0.00000
    262       3.7459      0.00000
    263       3.7689      0.00000
```

The mean potential at the atoms differs from the perfect cell's so that −0.085 eV is added to each, and the perfect cell's highest filled level, 1.626 eV, is taken away. The shares are from VASP's projections on the atoms.

| Band | Level (eV) | Filling | Atoms spanned | Largest shares |
|---|---|---|---|---|
| 257 | 1.78 | 1.00 | 44.4 | N37 5%, N35 5%, N47 5% |
| 258 | 1.86 | 0.00 | 34.4 | N48 7%, N35 6%, N40 5% |

The orbital that holds the electron, or part of it, spans 44.4 atoms and lies near the conduction band's edge, so the electron has gone to the band. From this start the defect doesn't localise that carrier, so this isn't counted as a charge state of its own. The carrier is taken as free, which leaves out any weaker binding.

##### Its transition levels

Its lowest states cross where E_F = (−0.41 − (−2.63))/1 = 2.22 eV, from +1 to 0.

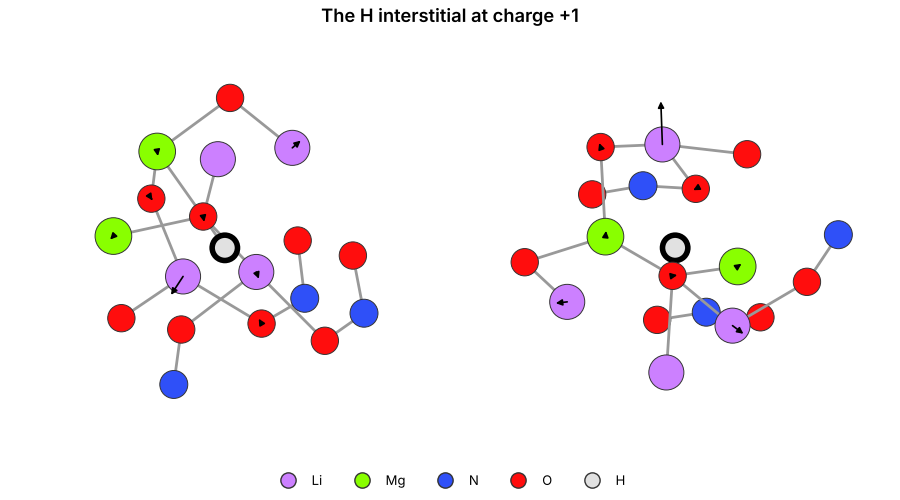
The relaxed atoms within 3.5 Å of the H interstitial at charge +1, in two views. The defect's own atom has a thick black ring. An arrow starts at an atom's new place and shows the move that brought it there, at true scale, where that is over 0.1 Å.

### All the dopants' energies

| Dopant | Charge | O-rich (eV) | O-poor (eV) | Error bar (eV) |
|---|---|---|---|---|
| Zn-on-Li substitute | +1 | −0.88 | −1.20 | 0.04 |
| Sc-on-Mg substitute | +1 | −1.32 | −1.64 | 0.04 |
| Sc-on-Mg substitute | 0 | 0.92 | 0.60 | 0.01 |
| Cu-on-Mg substitute | +1 | −1.47 | −1.47 | 0.05 |
| Cu-on-Mg substitute | 0 | −0.23 | −0.23 | 0.01 |
| Cu-on-Mg substitute | −1 | 2.60 | 2.60 | 0.09 |
| F-on-O substitute | +1 | −0.49 | −0.81 | 0.04 |
| Si-on-N substitute | −1 | 2.66 | 2.98 | 0.07 |
| H interstitial | +1 | −1.15 | −1.47 | 0.05 |
| H interstitial | 0 | 1.07 | 0.75 | 0.01 |

These are for a Fermi level at the valence band's top. A value that stays negative at the crystal's own Fermi level means that the dopant would alloy with it, or form a compound that wasn't counted.

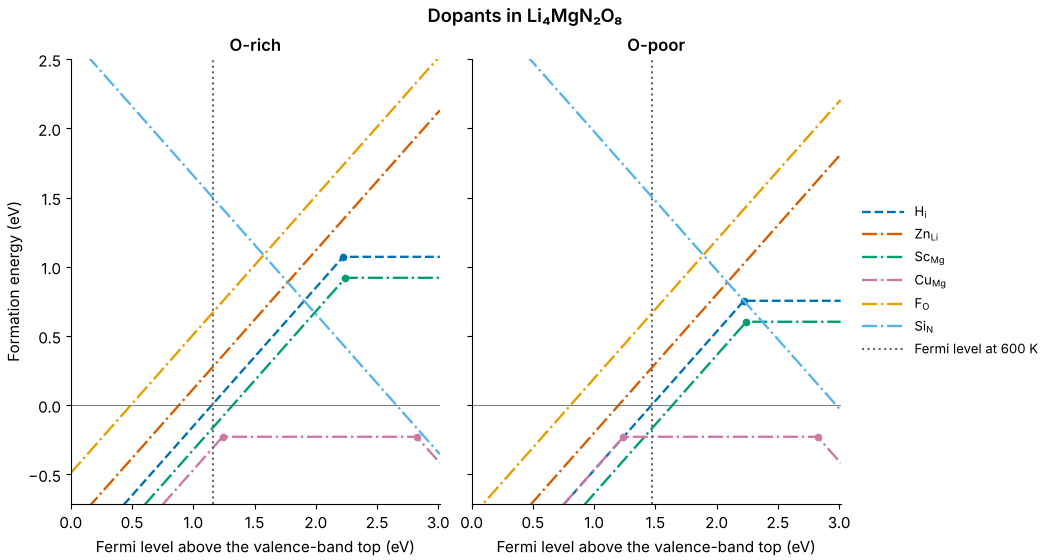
Each dopant's formation energy against the Fermi level, in the lowest of the charge states that gave an energy, under O-rich and O-poor conditions. A line's slope is the charge, and a dot is a transition level. Each dopant is as rich as its element and the binaries that were calculated allow, and its subscript is the site that it takes, or i between the sites. The dotted line is the Fermi level at which the undoped crystal is neutral at 600 K. Lines above 2.5 eV or below −0.7 eV are cut off.

| Dopant | Transition levels (eV above the valence band's top) |
|---|---|
| Zn-on-Li substitute | +1 throughout, of the charges tried |
| Sc-on-Mg substitute | (+1/0) at 2.24 ± 0.04 |
| Cu-on-Mg substitute | (+1/0) at 1.24 ± 0.05; (0/−1) at 2.82 ± 0.09 |
| F-on-O substitute | +1 throughout, of the charges tried |
| Si-on-N substitute | −1 throughout, of the charges tried |
| H interstitial | (+1/0) at 2.22 ± 0.05 |

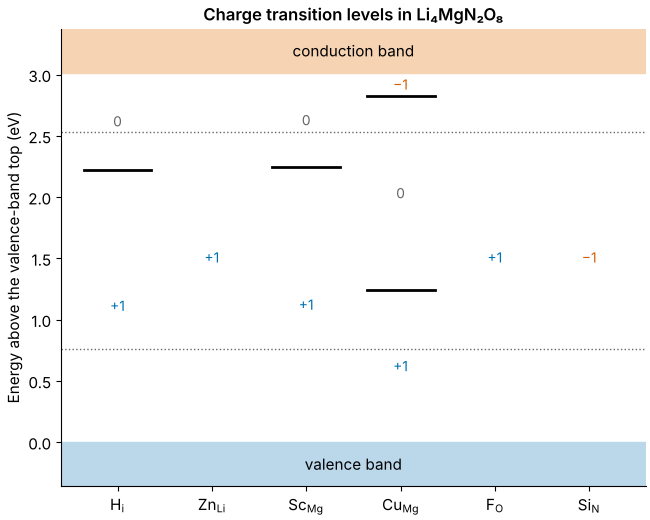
Each dopant's transition levels in the gap, as black bars, with the charge that it takes for a Fermi level between them. Only some charges were tried, so a level can be missing, most of all for a dear defect. One without a bar keeps one of those charges across the gap, and a range too narrow for a label has none. The band edges are HSE06's, and the dotted lines are those of r²SCAN+rVV10.

### What doping would give

For each dopant the neutrality of the crystal was solved again, with 1.0×10¹⁸ of its atoms per cm³ put in whether or not they would dissolve. The native defects reach equilibrium with them at 600 K, and all are then frozen and cooled to 300 K. Where native defects are cheap they take up a dopant's charge, and the carriers stay near the undoped crystal's, which has 1.8×10¹ holes and under 1 electrons per cm³ when O-rich and under 1 holes and under 1 electrons per cm³ when O-poor.

| Dopant | Condition | Fermi level at 600 K (eV) | Commonest native defect (cm⁻³) | Fermi level at 300 K (eV) | Free holes (cm⁻³) | Free electrons (cm⁻³) | Self-trapped carriers (cm⁻³) | The sought free carrier, middle 68% of 150 draws from the error bars |
|---|---|---|---|---|---|---|---|---|
| Zn-on-Li substitute | O-rich | 1.19 | Li-on-Mg antisite, 1.9×10¹⁸ | 1.17 | 8.9×10⁰ | under 1 | under 1 | electrons, under 1 |
| Zn-on-Li substitute | O-poor | 1.51 | Li-on-Mg antisite, 1.3×10¹⁸ | 1.33 | under 1 | under 1 | under 1 | electrons, under 1 |
| Sc-on-Mg substitute | O-rich | 1.19 | Li-on-Mg antisite, 1.9×10¹⁸ | 1.17 | 8.9×10⁰ | under 1 | under 1 | electrons, under 1 |
| Sc-on-Mg substitute | O-poor | 1.51 | Li-on-Mg antisite, 1.3×10¹⁸ | 1.33 | under 1 | under 1 | under 1 | electrons, under 1 |
| Cu-on-Mg substitute | O-rich | 1.19 | Li-on-Mg antisite, 1.7×10¹⁸ | 1.18 | 6.7×10⁰ | under 1 | under 1 | electrons, under 1 |
| Cu-on-Mg substitute | O-poor | 1.47 | Li-on-Mg antisite, 6.5×10¹⁷ | 1.35 | under 1 | under 1 | under 1 | electrons, under 1 |
| F-on-O substitute | O-rich | 1.19 | Li-on-Mg antisite, 1.9×10¹⁸ | 1.17 | 8.9×10⁰ | under 1 | under 1 | electrons, under 1 |
| F-on-O substitute | O-poor | 1.51 | Li-on-Mg antisite, 1.3×10¹⁸ | 1.33 | under 1 | under 1 | under 1 | electrons, under 1 |
| Si-on-N substitute | O-rich | 1.12 | Mg-on-Li antisite, 1.3×10¹⁸ | 1.14 | 3.8×10¹ | under 1 | under 1 | holes, 1.7×10¹ to 1.3×10² |
| Si-on-N substitute | O-poor | 1.44 | Mg-on-Li antisite, 1.3×10¹⁸ | 1.30 | under 1 | under 1 | under 1 | holes, under 1 |
| H interstitial | O-rich | 1.19 | Li-on-Mg antisite, 1.9×10¹⁸ | 1.17 | 8.9×10⁰ | under 1 | under 1 | electrons, under 1 |
| H interstitial | O-poor | 1.51 | Li-on-Mg antisite, 1.3×10¹⁸ | 1.33 | under 1 | under 1 | under 1 | electrons, under 1 |

### Limits

Each dopant was tried on one site, from one start for each charge, and all of hydrogen's charges started from its neutral structure, and −1 was also started in the void furthest from the anions, where it may have bonded to a cation. One that would rather sit elsewhere, or pair with a native defect, could compensate itself, and that wasn't tested. The error bars leave out the cell's size and the functional.

## Optical transitions of the defects in polymorph F1 of Li₄MgN₂O₈

Light moves an electron faster than the atoms can follow. So a defect absorbs at its level's distance from a band plus the energy by which its new charge then relaxes, and emits at that distance less the relaxation of its old one. Each of those relaxation energies needs one charge calculated with the atoms where the other charge had left them.

The supercell of 120 atoms, the settings of VASP's r²SCAN+rVV10, the formation energy and the crystal's chemical potentials are those of the native point defects. There the perfect cell's energy was −792.0967 eV, and HSE06's band edges gave E_v = 0.888 eV and a gap of 3.01 eV.

In such a cell the atoms screen the old charge q′, and only the electrons screen the new one, q. A unit charge's images cost 0.7024 eV with the electronic permittivity (as DFT gave it for the dielectric response, with principal values of 2.35, 3.00 and 3.10) and 0.2496 eV with the static one, so the relaxed atoms hold a charge p = −q′(1 − 0.2496/0.7024). After Gake, Kumagai, Freysoldt and Oba, the correction is then the old charge's own, less 0.7024(q′ + p)², plus 0.7024(q + p)², less (q + p)C + (q − q′)C′. C is the constant by which the sudden change of potential at the far atoms differs from a point charge's, and C′ is the old charge's such constant, from its table. That point charge is put on the atom with the largest share of the orbital, if that is over a quarter, and otherwise on the defect. A transition's error bar has those two constants' scatter and the two states' change with k. Levels in the gap were taken with common defects first. The list needn't be complete, and some of its defects may be rare.

### The Li-on-Mg antisite (0/−1)

Among the native defects, the two relaxed states gave these values.

| State | E_defect − E_perfect (eV) | Far atoms' constant (V) | E_corr (eV) | E_f against the pure elements, at E_F = 0 (eV) |
|---|---|---|---|---|
| Li-on-Mg antisite at 0 | 5.127 | 0.000 | 0.000 | 3.42 |
| Li-on-Mg antisite at −1 | 6.903 | 0.017 | 0.267 | 4.57 |

At charge 0, with the atoms of charge −1, VASP ended with these iterations and levels, in eV.

```
       N       E                     dE             d eps       ncg     rms          rms(c)
...
DAV:  13    -0.786799709749E+03    0.39070E-01   -0.15142E-01  1272   0.941E-01    0.111E+00
DAV:  14    -0.786789365790E+03    0.10344E-01   -0.12296E-01  1248   0.827E-01    0.960E-01
DAV:  15    -0.786783851316E+03    0.55145E-02   -0.57440E-02  1280   0.504E-01    0.535E-01
DAV:  16    -0.786783250498E+03    0.60082E-03   -0.22196E-02  1096   0.321E-01    0.323E-01
DAV:  17    -0.786782798342E+03    0.45216E-03   -0.92036E-03  1160   0.181E-01    0.174E-01
DAV:  18    -0.786782857199E+03   -0.58857E-04   -0.23152E-03   808   0.986E-02
   1 F= -.78678286E+03 E0= -.78678285E+03  d E =-.481626E-05  mag=     1.0000

  free  energy   TOTEN  =      -786.78285720 eV
  energy  without entropy=     -786.78285238  energy(sigma->0) =     -786.78285479

 spin component 1
 k-point     1 :       0.2300   -0.2300    0.2920
  band No.  band energies     occupation
    251       1.0156      1.00000
    252       1.0376      1.00000
    253       1.0946      1.00000
    254       1.1370      1.00000
    255       1.1646      1.00000
    256       1.2200      1.00000
    257       3.4750      0.00000
    258       3.5701      0.00000
    259       3.6338      0.00000
    260       3.6436      0.00000
    261       3.6560      0.00000
    262       3.6683      0.00000
 spin component 2
 k-point     1 :       0.2300   -0.2300    0.2920
  band No.  band energies     occupation
    250       1.0811      1.00000
    251       1.1056      1.00000
    252       1.1342      1.00000
    253       1.2026      1.00000
    254       1.2863      1.00000
    255       1.3282      0.99996
    256       1.4396      0.00004
    257       3.4758      0.00000
    258       3.5685      0.00000
    259       3.6326      0.00000
    260       3.6404      0.00000
    261       3.6555      0.00000
```

This single point took 3 min of wall time on 16 CPU cores. Its potentials at the atoms were these, and are compared with those of the old charge's relaxed cell. Its atoms are Li 1 to 33, N 34 to 49, O 50 to 113 and Mg 114 to 120.

```
       1 -27.0637       2 -27.1629       3 -27.2231       4 -28.4400       5 -26.9925
       6 -27.0978       7 -27.1506       8 -28.3970       9 -27.1033      10 -27.2257
      11 -27.0228      12 -28.4385      13 -27.1858      14 -27.1110      15 -27.0476
      16 -28.4216      17 -26.8254      18 -27.2711      19 -27.1973      20 -27.0044
      21 -28.4307      22 -27.0090      23 -27.0727      24 -27.0490      25 -28.4471
      26 -27.1804      27 -27.1944      28 -27.2139      29 -28.4083      30 -27.1866
      31 -27.0899      32 -27.1223      33 -28.4527      34 -76.8011      35 -76.9144
      36 -76.8899      37 -76.8955      38 -76.8881      39 -76.8908      40 -76.9164
      41 -76.8971      42 -76.8969      43 -76.8995      44 -76.8947      45 -76.9233
      46 -76.8851      47 -76.9276      48 -76.8162      49 -76.9058      50 -78.4942
      51 -74.3573      52 -78.6215      53 -74.3070      54 -78.7262      55 -78.6809
      56 -78.6745      57 -78.6389      58 -78.5780      59 -74.1668      60 -78.6169
      61 -74.2394      62 -78.7143      63 -78.6563      64 -78.6965      65 -78.7132
      66 -78.5696      67 -74.1670      68 -78.5904      69 -74.2589      70 -78.7005
      71 -78.5556      72 -78.6412      73 -78.7433      74 -78.6180      75 -74.3375
      76 -78.5858      77 -74.4284      78 -78.7254      79 -78.6951      80 -78.6761
      81 -78.7415      82 -78.5960      83 -74.3283      84 -78.6362      85 -74.4339
      86 -78.7462      87 -78.6596      88 -78.6975      89 -78.7177      90 -78.5655
      91 -74.3108      92 -78.6042      93 -74.2668      94 -78.7077      95 -78.6502
      96 -78.6524      97 -78.7179      98 -78.5792      99 -74.2944     100 -78.6007
     101 -74.2799     102 -78.7171     103 -78.6626     104 -78.6701     105 -78.7183
     106 -78.4920     107 -74.3558     108 -78.6601     109 -74.2760     110 -78.7342
     111 -78.5891     112 -78.6763     113 -78.6388     114 -39.6517     115 -39.7197
     116 -39.7487     117 -39.7037     118 -39.7278     119 -39.6686     120 -39.7214
```

Here p = 0.645, and C = 0.138 V with a scatter of 0.112 V, so the correction is 0.267 − 0.7024 × (−0.355)² + 0.7024 × (0.645)² − (0.645)(0.138) − (+1)(0.017) = +0.364 eV. Charge 0 then relaxes by (−786.7829 + (0.364)) − (−786.9695 + (0.000)) = 0.55 eV. At these atoms the hole is spread widely enough to count as a band's, so the defect's own relaxation energy may be larger than this.

At charge −1, with the atoms of charge 0, VASP ended with these iterations and levels, in eV.

```
       N       E                     dE             d eps       ncg     rms          rms(c)
...
DAV:   3    -0.784967893567E+03    0.54267E-01   -0.84844E-01   624   0.239E+00    0.125E+00
DAV:   4    -0.784940104331E+03    0.27789E-01   -0.13434E-01   648   0.104E+00    0.642E-01
DAV:   5    -0.784915238395E+03    0.24866E-01   -0.16846E-01   576   0.868E-01    0.421E-01
DAV:   6    -0.784914187620E+03    0.10508E-02   -0.14061E-02   616   0.306E-01    0.254E-01
DAV:   7    -0.784913461825E+03    0.72580E-03   -0.78470E-03   624   0.231E-01    0.106E-01
DAV:   8    -0.784913506890E+03   -0.45066E-04   -0.99384E-04   376   0.864E-02
   1 F= -.78491351E+03 E0= -.78491351E+03  d E =-.560880E-15

  free  energy   TOTEN  =      -784.91350689 eV
  energy  without entropy=     -784.91350689  energy(sigma->0) =     -784.91350689

 k-point     1 :       0.2300   -0.2300    0.2920
  band No.  band energies     occupation
    251       1.7800      2.00000
    252       1.8750      2.00000
    253       2.0014      2.00000
    254       2.0590      2.00000
    255       2.1214      2.00000
    256       2.4247      2.00000
    257       3.2538      0.00000
    258       3.3225      0.00000
    259       3.3857      0.00000
    260       3.4313      0.00000
    261       3.4437      0.00000
    262       3.4797      0.00000
```

This single point took 2 min of wall time on 16 CPU cores. Its potentials at the atoms were these, and are compared with those of the old charge's relaxed cell. Its atoms are Li 1 to 33, N 34 to 49, O 50 to 113 and Mg 114 to 120.

```
       1 -26.5126       2 -26.8218       3 -26.9267       4 -28.7714       5 -26.7054
       6 -27.0875       7 -27.1374       8 -28.6785       9 -27.1249      10 -27.2957
      11 -26.3845      12 -28.8138      13 -26.6296      14 -26.7738      15 -26.7993
      16 -28.7627      17 -25.7369      18 -27.3228      19 -27.2704      20 -26.3552
      21 -28.7918      22 -26.6353      23 -27.0222      24 -26.7605      25 -28.8602
      26 -27.1333      27 -26.9862      28 -26.9607      29 -28.7378      30 -26.7361
      31 -26.8451      32 -27.1598      33 -28.8037      34 -76.9492      35 -77.1048
      36 -77.0977      37 -76.9328      38 -77.0607      39 -76.9844      40 -77.2226
      41 -77.0006      42 -77.2051      43 -77.0884      44 -77.0263      45 -77.1894
      46 -77.0876      47 -77.1924      48 -76.9233      49 -77.1197      50 -78.7208
      51 -73.8532      52 -78.7256      53 -73.0454      54 -78.7353      55 -78.9056
      56 -78.7908      57 -78.6809      58 -78.8435      59 -73.0104      60 -78.8736
      61 -73.9510      62 -78.8395      63 -78.8065      64 -78.9878      65 -78.8984
      66 -78.8374      67 -73.2484      68 -78.7955      69 -73.8676      70 -78.7875
      71 -78.7464      72 -78.8792      73 -78.8450      74 -78.9720      75 -73.8985
      76 -78.7598      77 -73.9663      78 -78.7714      79 -79.0280      80 -78.7839
      81 -78.9944      82 -78.9395      83 -73.9074      84 -78.9458      85 -74.0521
      86 -78.9897      87 -78.8783      88 -78.9905      89 -78.9980      90 -78.7907
      91 -74.0854      92 -78.8262      93 -73.8866      94 -78.8855      95 -78.9003
      96 -78.7746      97 -78.8253      98 -78.8440      99 -74.1109     100 -78.8717
     101 -73.9273     102 -78.9092     103 -78.9884     104 -78.9156     105 -78.8942
     106 -78.7228     107 -73.9387     108 -78.9356     109 -73.3370     110 -78.9996
     111 -78.7209     112 -78.9057     113 -78.7023     114 -38.9360     115 -39.4982
     116 -39.4918     117 -39.5326     118 -39.5821     119 -39.1405     120 -39.5067
```

Here p = 0.000, and C = −0.126 V with a scatter of 0.094 V, so the correction is 0.000 − 0.7024 × (0.000)² + 0.7024 × (−1.000)² − (−1.000)(−0.126) − (−1)(0.000) = +0.576 eV. Charge −1 then relaxes by (−784.9135 + (0.576)) − (−785.1937 + (0.267)) = 0.59 eV.

The level is the difference of the two formation energies, 4.57 − (3.42) = 1.15 eV above the valence band. A carrier spread out at the other charge's atoms, so the marked energies may be only bounds, with no band shape.

| The carrier comes from or goes to the | Zero-phonon line (eV) | Absorption (eV) | Emission (eV) | Width at 300 K (eV) |
|---|---|---|---|---|
| conduction band | 3.01 − 1.15 = 1.86 | 1.86 + 0.55 = 2.41 ± 0.08 or more | 1.86 − 0.59 = 1.27 ± 0.10 |  |
| valence band | 1.15 | 1.15 + 0.59 = 1.74 ± 0.10 | 1.15 − 0.55 = 0.60 ± 0.08 or less |  |

### The Li-on-Mg antisite (+1/0)

Among the native defects, the two relaxed states gave these values.

| State | E_defect − E_perfect (eV) | Far atoms' constant (V) | E_corr (eV) | E_f against the pure elements, at E_F = 0 (eV) |
|---|---|---|---|---|
| Li-on-Mg antisite at +1 | 3.477 | 0.112 | 0.138 | 2.80 |
| Li-on-Mg antisite at 0 | 5.127 | 0.000 | 0.000 | 3.42 |

At charge +1, with the atoms of charge 0, VASP ended with these iterations and levels, in eV.

```
       N       E                     dE             d eps       ncg     rms          rms(c)
...
DAV:  14    -0.788449901765E+03    0.24303E-01   -0.86951E-02  1240   0.721E-01    0.671E-01
DAV:  15    -0.788427575081E+03    0.22327E-01   -0.74353E-02  1272   0.727E-01    0.433E-01
DAV:  16    -0.788422621833E+03    0.49532E-02   -0.31784E-02  1304   0.427E-01    0.323E-01
DAV:  17    -0.788421613397E+03    0.10084E-02   -0.83501E-03  1128   0.192E-01    0.189E-01
DAV:  18    -0.788420977388E+03    0.63601E-03   -0.36374E-03  1088   0.131E-01    0.998E-02
DAV:  19    -0.788420914580E+03    0.62809E-04   -0.11596E-03   776   0.795E-02
   1 F= -.78842091E+03 E0= -.78842091E+03  d E =-.105713E-04  mag=     2.0000

  free  energy   TOTEN  =      -788.42091458 eV
  energy  without entropy=     -788.42090401  energy(sigma->0) =     -788.42090929

 spin component 1
 k-point     1 :       0.2300   -0.2300    0.2920
  band No.  band energies     occupation
    251       0.8822      1.00000
    252       0.9070      1.00000
    253       0.9386      1.00000
    254       0.9763      1.00000
    255       1.0072      1.00000
    256       1.0459      1.00000
    257       3.5283      0.00000
    258       3.6204      0.00000
    259       3.6940      0.00000
    260       3.7064      0.00000
    261       3.7110      0.00000
    262       3.7275      0.00000
 spin component 2
 k-point     1 :       0.2300   -0.2300    0.2920
  band No.  band energies     occupation
    249       0.9789      1.00000
    250       1.0277      1.00000
    251       1.0418      1.00000
    252       1.0665      1.00000
    253       1.1121      1.00000
    254       1.1964      0.99991
    255       1.3020      0.00009
    256       1.4097      0.00000
    257       3.5313      0.00000
    258       3.6222      0.00000
    259       3.6928      0.00000
    260       3.7042      0.00000
```

This single point took 2 min of wall time on 16 CPU cores. Its potentials at the atoms were these, and are compared with those of the old charge's relaxed cell. Its atoms are Li 1 to 33, N 34 to 49, O 50 to 113 and Mg 114 to 120.

```
       1 -27.2227       2 -27.3131       3 -27.1380       4 -28.3668       5 -27.1440
       6 -27.1456       7 -27.1119       8 -28.3266       9 -27.1969      10 -27.2680
      11 -27.1522      12 -28.3699      13 -27.2514      14 -27.4320      15 -27.1375
      16 -28.3450      17 -27.1980      18 -27.3316      19 -27.1814      20 -27.1311
      21 -28.3310      22 -27.3089      23 -27.1633      24 -27.2786      25 -28.3445
      26 -27.2172      27 -27.2716      28 -27.1946      29 -28.3244      30 -27.1497
      31 -27.1539      32 -27.1628      33 -28.3577      34 -76.7453      35 -76.8689
      36 -76.8088      37 -76.8625      38 -76.8192      39 -76.8482      40 -76.8290
      41 -76.8573      42 -76.8035      43 -76.8348      44 -76.8497      45 -76.8268
      46 -76.8061      47 -76.8569      48 -76.7912      49 -76.8406      50 -78.4562
      51 -74.3525      52 -78.5638      53 -75.1338      54 -78.6997      55 -78.5950
      56 -78.6347      57 -78.5619      58 -78.5029      59 -75.1984      60 -78.5665
      61 -74.3979      62 -78.6708      63 -78.6152      64 -78.6171      65 -78.6317
      66 -78.5316      67 -74.6253      68 -78.5668      69 -74.4327      70 -78.6701
      71 -78.5029      72 -78.6012      73 -78.6535      74 -78.5463      75 -74.4131
      76 -78.5438      77 -74.5066      78 -78.6906      79 -78.6224      80 -78.6357
      81 -78.6353      82 -78.5040      83 -74.3273      84 -78.5402      85 -74.4955
      86 -78.6575      87 -78.6044      88 -78.6342      89 -78.6252      90 -78.5330
      91 -74.3165      92 -78.5234      93 -74.4841      94 -78.6568      95 -78.5667
      96 -78.6365      97 -78.6765      98 -78.5119      99 -74.4400     100 -78.5415
     101 -74.4161     102 -78.6730     103 -78.5823     104 -78.6396     105 -78.6474
     106 -78.5091     107 -74.4384     108 -78.5593     109 -74.5584     110 -78.6980
     111 -78.5458     112 -78.5959     113 -78.6003     114 -39.9102     115 -39.7942
     116 -39.7827     117 -39.7316     118 -39.7628     119 -39.7762     120 -39.8318
```

Here p = 0.000, and C = 0.144 V with a scatter of 0.125 V, so the correction is 0.000 − 0.7024 × (0.000)² + 0.7024 × (1.000)² − (1.000)(0.144) − (+1)(0.000) = +0.558 eV. Charge +1 then relaxes by (−788.4209 + (0.558)) − (−788.6192 + (0.138)) = 0.62 eV. At these atoms the hole is spread widely enough to count as a band's, so the defect's own relaxation energy may be larger than this.

At charge 0, with the atoms of charge +1, VASP ended with these iterations and levels, in eV.

```
       N       E                     dE             d eps       ncg     rms          rms(c)
...
DAV:  14    -0.786798561916E+03    0.59833E-01   -0.16795E-01  1352   0.988E-01    0.145E+00
DAV:  15    -0.786788889497E+03    0.96724E-02   -0.22098E-01  1272   0.810E-01    0.652E-01
DAV:  16    -0.786791327236E+03   -0.24377E-02   -0.33799E-02  1112   0.246E-01    0.320E-01
DAV:  17    -0.786791062853E+03    0.26438E-03   -0.79982E-03  1040   0.168E-01    0.167E-01
DAV:  18    -0.786790942870E+03    0.11998E-03   -0.41170E-03   872   0.118E-01    0.104E-01
DAV:  19    -0.786790990935E+03   -0.48066E-04   -0.59987E-04   744   0.637E-02
   1 F= -.78679099E+03 E0= -.78679099E+03  d E =-.222900E-10  mag=     1.0000

  free  energy   TOTEN  =      -786.79099094 eV
  energy  without entropy=     -786.79099094  energy(sigma->0) =     -786.79099094

 spin component 1
 k-point     1 :       0.2300   -0.2300    0.2920
  band No.  band energies     occupation
    251       1.4659      1.00000
    252       1.4909      1.00000
    253       1.6054      1.00000
    254       1.6899      1.00000
    255       1.7673      1.00000
    256       1.9228      1.00000
    257       3.3050      0.00000
    258       3.3814      0.00000
    259       3.4646      0.00000
    260       3.4767      0.00000
    261       3.4839      0.00000
    262       3.5121      0.00000
 spin component 2
 k-point     1 :       0.2300   -0.2300    0.2920
  band No.  band energies     occupation
    250       1.5071      1.00000
    251       1.5682      1.00000
    252       1.6681      1.00000
    253       1.7611      1.00000
    254       1.8677      1.00000
    255       2.0270      1.00000
    256       2.2061      0.00000
    257       3.3083      0.00000
    258       3.3839      0.00000
    259       3.4639      0.00000
    260       3.4773      0.00000
    261       3.4863      0.00000
```

This single point took 3 min of wall time on 16 CPU cores. Its potentials at the atoms were these, and are compared with those of the old charge's relaxed cell. Its atoms are Li 1 to 33, N 34 to 49, O 50 to 113 and Mg 114 to 120.

```
       1 -26.8661       2 -26.8859       3 -26.8220       4 -28.7148       5 -26.8193
       6 -27.0700       7 -27.0701       8 -28.6570       9 -27.0831      10 -27.1985
      11 -26.6929      12 -28.7015      13 -26.6160      14 -26.9655      15 -27.2373
      16 -28.7118      17 -26.2583      18 -27.1904      19 -27.1514      20 -26.5164
      21 -28.7326      22 -26.5307      23 -26.9997      24 -26.8140      25 -28.7544
      26 -27.1747      27 -27.4235      28 -26.7569      29 -28.7138      30 -26.7392
      31 -27.1050      32 -27.0708      33 -28.7276      34 -76.9618      35 -77.0678
      36 -77.0859      37 -76.9820      38 -77.0125      39 -77.0335      40 -77.0867
      41 -77.0213      42 -77.0938      43 -77.0467      44 -76.9930      45 -77.0708
      46 -77.0424      47 -77.0515      48 -76.9684      49 -77.0985      50 -78.7602
      51 -73.7478      52 -78.7770      53 -73.7307      54 -78.7714      55 -78.8551
      56 -78.8481      57 -78.7070      58 -78.8311      59 -73.3374      60 -78.8331
      61 -73.8894      62 -78.8203      63 -78.7876      64 -78.8830      65 -78.8344
      66 -78.7839      67 -75.0262      68 -78.8160      69 -73.8028      70 -78.7768
      71 -78.7476      72 -78.8383      73 -78.8130      74 -78.8590      75 -73.9061
      76 -78.8145      77 -73.8486      78 -78.8015      79 -78.8875      80 -78.8035
      81 -78.8647      82 -78.8622      83 -73.7714      84 -78.8477      85 -73.9244
      86 -78.8588      87 -78.8117      88 -78.8456      89 -78.8783      90 -78.7463
      91 -74.0001      92 -78.8121      93 -73.8328      94 -78.8054      95 -78.8832
      96 -78.8018      97 -78.7611      98 -78.8200      99 -73.9449     100 -78.8679
     101 -74.0394     102 -78.8696     103 -78.8745     104 -78.8626     105 -78.8428
     106 -78.7410     107 -73.9441     108 -78.8566     109 -74.0433     110 -78.8241
     111 -78.7554     112 -78.8987     113 -78.7438     114 -39.1463     115 -39.4071
     116 -39.4212     117 -39.4514     118 -39.4954     119 -39.4665     120 -39.4339
```

Here p = −0.645, and C = −0.156 V with a scatter of 0.143 V, so the correction is 0.138 − 0.7024 × (0.355)² + 0.7024 × (−0.645)² − (−0.645)(−0.156) − (−1)(0.112) = +0.352 eV. Charge 0 then relaxes by (−786.7910 + (0.352)) − (−786.9695 + (0.000)) = 0.53 eV.

The level is the difference of the two formation energies, 3.42 − (2.80) = 0.62 eV above the valence band. A carrier spread out at the other charge's atoms, so the marked energies may be only bounds, with no band shape.

| The carrier comes from or goes to the | Zero-phonon line (eV) | Absorption (eV) | Emission (eV) | Width at 300 K (eV) |
|---|---|---|---|---|
| conduction band | 3.01 − 0.62 = 2.39 | 2.39 + 0.62 = 3.01 ± 0.13 or more | 2.39 − 0.53 = 1.86 ± 0.12 |  |
| valence band | 0.62 | 0.62 + 0.53 = 1.16 ± 0.12 | 0.62 − 0.62 = 0.01 ± 0.13 or less |  |

### The Mg-on-Li antisite (+1/0)

Among the native defects, the two relaxed states gave these values.

| State | E_defect − E_perfect (eV) | Far atoms' constant (V) | E_corr (eV) | E_f against the pure elements, at E_F = 0 (eV) |
|---|---|---|---|---|
| Mg-on-Li antisite at +1 | −6.556 | −0.028 | 0.278 | −3.68 |
| Mg-on-Li antisite at 0 | −3.137 | 0.000 | 0.000 | −1.43 |

At charge +1, with the atoms of charge 0, VASP ended with these iterations and levels, in eV.

```
       N       E                     dE             d eps       ncg     rms          rms(c)
...
DAV:   3    -0.798358330814E+03    0.43720E-01   -0.62301E-01   624   0.212E+00    0.109E+00
DAV:   4    -0.798336178259E+03    0.22153E-01   -0.95577E-02   648   0.865E-01    0.579E-01
DAV:   5    -0.798313268887E+03    0.22909E-01   -0.11413E-01   576   0.779E-01    0.326E-01
DAV:   6    -0.798312815536E+03    0.45335E-03   -0.13715E-02   624   0.291E-01    0.190E-01
DAV:   7    -0.798312425744E+03    0.38979E-03   -0.49078E-03   616   0.178E-01    0.984E-02
DAV:   8    -0.798312286625E+03    0.13912E-03   -0.74603E-04   344   0.784E-02
   1 F= -.79831229E+03 E0= -.79831229E+03  d E =-.100289E-21

  free  energy   TOTEN  =      -798.31228663 eV
  energy  without entropy=     -798.31228663  energy(sigma->0) =     -798.31228663

 k-point     1 :       0.2300   -0.2300    0.2920
  band No.  band energies     occupation
    251       1.4257      2.00000
    252       1.4684      2.00000
    253       1.4892      2.00000
    254       1.5229      2.00000
    255       1.5749      2.00000
    256       1.7194      2.00000
    257       2.6994      0.00000
    258       3.0498      0.00000
    259       3.4904      0.00000
    260       3.5933      0.00000
    261       3.6821      0.00000
    262       3.6996      0.00000
```

This single point took 2 min of wall time on 16 CPU cores. Its potentials at the atoms were these, and are compared with those of the old charge's relaxed cell. Its atoms are Li 1 to 31, N 32 to 47, O 48 to 111 and Mg 112 to 120.

```
       1 -27.2858       2 -26.8158       3 -26.6929       4 -28.5524       5 -26.7912
       6 -27.2084       7 -26.7681       8 -28.5450       9 -27.2780      10 -27.1138
      11 -28.5156      12 -26.8009      13 -27.2511      14 -27.2589      15 -28.6252
      16 -26.9525      17 -26.7989      18 -26.6656      19 -28.3868      20 -26.6485
      21 -26.8751      22 -26.7211      23 -28.3696      24 -26.9612      25 -27.0527
      26 -26.7128      27 -28.4776      28 -26.5931      29 -26.7759      30 -26.7061
      31 -28.3572      32 -76.8699      33 -76.8685      34 -76.7066      35 -76.8617
      36 -76.7242      37 -77.2180      38 -76.7614      39 -77.2780      40 -76.6271
      41 -76.8422      42 -76.5856      43 -76.8298      44 -76.6018      45 -76.9337
      46 -76.7682      47 -76.8461      48 -78.6994      49 -73.7950      50 -78.6619
      51 -74.5208      52 -78.6829      53 -78.4248      54 -79.2406      55 -78.6552
      56 -78.4711      57 -73.8178      58 -78.6174      59 -74.3787      60 -78.6882
      61 -78.3780      62 -78.6502      63 -78.4774      64 -78.5043      65 -74.2650
      66 -79.2064      67 -73.9304      68 -79.2499      69 -78.6126      70 -78.6370
      71 -78.5073      72 -78.5833      73 -74.2638      74 -79.1198      75 -73.9022
      76 -79.2091      77 -78.5602      78 -79.3384      79 -78.5423      80 -78.3933
      81 -73.7670      82 -78.5846      83 -73.7759      84 -78.6380      85 -78.5035
      86 -78.8109      87 -78.4271      88 -78.3450      89 -73.8039      90 -78.5824
      91 -73.7476      92 -78.6378      93 -78.4666      94 -78.6346      95 -78.3323
      96 -78.3342      97 -73.7558      98 -78.6028      99 -73.9227     100 -78.6883
     101 -78.3977     102 -78.6376     103 -78.4103     104 -78.5556     105 -73.6866
     106 -78.7098     107 -73.9168     108 -78.7816     109 -78.5772     110 -78.6478
     111 -78.5655     112 -40.2729     113 -39.5225     114 -39.5144     115 -39.5669
     116 -39.5130     117 -39.4761     118 -39.2741     119 -39.5305     120 -39.2678
```

Here p = 0.000, and C = 0.181 V with a scatter of 0.165 V, so the correction is 0.000 − 0.7024 × (0.000)² + 0.7024 × (1.000)² − (1.000)(0.181) − (+1)(0.000) = +0.521 eV. Charge +1 then relaxes by (−798.3123 + (0.521)) − (−798.6531 + (0.278)) = 0.58 eV.

At charge 0, with the atoms of charge +1, VASP ended with these iterations and levels, in eV.

```
       N       E                     dE             d eps       ncg     rms          rms(c)
...
DAV:  12    -0.795182349403E+03    0.62744E-01   -0.26068E-01  1136   0.127E+00    0.133E+00
DAV:  13    -0.795145522059E+03    0.36827E-01   -0.13956E-01  1264   0.972E-01    0.446E-01
DAV:  14    -0.795141478675E+03    0.40434E-02   -0.44861E-02  1232   0.523E-01    0.355E-01
DAV:  15    -0.795140028100E+03    0.14506E-02   -0.17804E-02  1280   0.324E-01    0.255E-01
DAV:  16    -0.795139848341E+03    0.17976E-03   -0.38324E-03  1096   0.160E-01    0.884E-02
DAV:  17    -0.795139966206E+03   -0.11786E-03   -0.15449E-03   896   0.806E-02
   1 F= -.79513997E+03 E0= -.79513988E+03  d E =-.179913E-03  mag=     1.0000

  free  energy   TOTEN  =      -795.13996621 eV
  energy  without entropy=     -795.13978629  energy(sigma->0) =     -795.13987625

 spin component 1
 k-point     1 :       0.2300   -0.2300    0.2920
  band No.  band energies     occupation
    252       1.2479      1.00000
    253       1.2827      1.00000
    254       1.2957      1.00000
    255       1.3583      1.00000
    256       1.4996      1.00000
    257       3.5345      0.99799
    258       3.6158      0.00201
    259       3.6977      0.00000
    260       3.7102      0.00000
    261       3.7232      0.00000
    262       3.7375      0.00000
    263       3.7528      0.00000
 spin component 2
 k-point     1 :       0.2300   -0.2300    0.2920
  band No.  band energies     occupation
    251       1.2174      1.00000
    252       1.2492      1.00000
    253       1.2849      1.00000
    254       1.2975      1.00000
    255       1.3596      1.00000
    256       1.5010      1.00000
    257       3.6991      0.00000
    258       3.7920      0.00000
    259       3.8523      0.00000
    260       3.8694      0.00000
    261       3.8944      0.00000
    262       3.8981      0.00000
```

This single point took 5 min of wall time on 16 CPU cores. Its potentials at the atoms were these, and are compared with those of the old charge's relaxed cell. Its atoms are Li 1 to 31, N 32 to 47, O 48 to 111 and Mg 112 to 120.

```
       1 -27.1573       2 -27.0885       3 -26.9196       4 -28.3286       5 -27.0701
       6 -27.1930       7 -27.0389       8 -28.3516       9 -27.1879      10 -27.2621
      11 -28.3246      12 -27.0683      13 -27.1168      14 -27.3884      15 -28.3284
      16 -27.0604      17 -27.0784      18 -26.9725      19 -28.3838      20 -26.9055
      21 -26.9059      22 -27.0412      23 -28.3340      24 -26.9927      25 -27.3037
      26 -26.9155      27 -28.3403      28 -26.9014      29 -26.8916      30 -26.9227
      31 -28.3549      32 -76.5998      33 -76.6738      34 -76.6674      35 -76.6346
      36 -76.6306      37 -76.5361      38 -76.6170      39 -76.4516      40 -76.6489
      41 -76.6593      42 -76.6410      43 -76.6592      44 -76.6737      45 -76.5900
      46 -76.6364      47 -76.6377      48 -78.4569      49 -74.0501      50 -78.4710
      51 -74.4706      52 -78.5229      53 -78.5358      54 -78.4915      55 -78.5285
      56 -78.4598      57 -74.0570      58 -78.4661      59 -74.4720      60 -78.5463
      61 -78.4805      62 -78.5223      63 -78.5418      64 -78.4539      65 -74.4914
      66 -78.3884      67 -74.0286      68 -78.5079      69 -78.4608      70 -78.5086
      71 -78.5525      72 -78.4357      73 -74.4376      74 -78.4227      75 -74.0221
      76 -78.5521      77 -78.5011      78 -78.4375      79 -78.5282      80 -78.4380
      81 -74.0626      82 -78.5047      83 -73.9619      84 -78.5817      85 -78.5345
      86 -78.4660      87 -78.5338      88 -78.4432      89 -74.0582      90 -78.4848
      91 -73.8942      92 -78.5438      93 -78.5203      94 -78.5128      95 -78.5340
      96 -78.4875      97 -73.9942      98 -78.4395      99 -73.9947     100 -78.5094
     101 -78.4965     102 -78.5088     103 -78.5909     104 -78.4817     105 -73.9749
     106 -78.4288     107 -74.0420     108 -78.5059     109 -78.5248     110 -78.4909
     111 -78.5730     112 -40.2723     113 -39.7394     114 -39.7452     115 -39.6282
     116 -39.7189     117 -39.7777     118 -39.5584     119 -39.6746     120 -39.5406
```

Here p = −0.645, and C = −0.300 V with a scatter of 0.135 V, so the correction is 0.278 − 0.7024 × (0.355)² + 0.7024 × (−0.645)² − (−0.645)(−0.300) − (−1)(−0.028) = +0.259 eV. Charge 0 then relaxes by (−795.1399 + (0.259)) − (−795.2332 + (0.000)) = 0.35 eV. At these atoms the electron is spread widely enough to count as a band's, so the defect's own relaxation energy may be larger than this.

The level is the difference of the two formation energies, −1.43 − (−3.68) = 2.25 eV above the valence band. A carrier spread out at the other charge's atoms, so the marked energies may be only bounds, with no band shape.

| The carrier comes from or goes to the | Zero-phonon line (eV) | Absorption (eV) | Emission (eV) | Width at 300 K (eV) |
|---|---|---|---|---|
| conduction band | 3.01 − 2.25 = 0.76 | 0.76 + 0.58 = 1.34 ± 0.17 | 0.76 − 0.35 = 0.41 ± 0.10 or less |  |
| valence band | 2.25 | 2.25 + 0.35 = 2.61 ± 0.10 or more | 2.25 − 0.58 = 1.67 ± 0.17 |  |

### The Li interstitial (+1/0)

Among the native defects, the two relaxed states gave these values.

| State | E_defect − E_perfect (eV) | Far atoms' constant (V) | E_corr (eV) | E_f against the pure elements, at E_F = 0 (eV) |
|---|---|---|---|---|
| Li interstitial at +1 | −6.570 | −0.048 | 0.298 | −3.06 |
| Li interstitial at 0 | −3.345 | 0.000 | 0.000 | −1.02 |

At charge +1, with the atoms of charge 0, VASP ended with these iterations and levels, in eV.

```
       N       E                     dE             d eps       ncg     rms          rms(c)
...
DAV:   3    -0.798353659127E+03    0.43964E-01   -0.75308E-01   612   0.228E+00    0.117E+00
DAV:   4    -0.798329211114E+03    0.24448E-01   -0.11758E-01   656   0.963E-01    0.615E-01
DAV:   5    -0.798306018421E+03    0.23193E-01   -0.13478E-01   572   0.831E-01    0.368E-01
DAV:   6    -0.798305133514E+03    0.88491E-03   -0.14556E-02   632   0.307E-01    0.226E-01
DAV:   7    -0.798304475584E+03    0.65793E-03   -0.69813E-03   600   0.217E-01    0.101E-01
DAV:   8    -0.798304454253E+03    0.21331E-04   -0.95625E-04   400   0.856E-02
   1 F= -.79830445E+03 E0= -.79830445E+03  d E =-.411537E-36

  free  energy   TOTEN  =      -798.30445425 eV
  energy  without entropy=     -798.30445425  energy(sigma->0) =     -798.30445425

 k-point     1 :       0.2300   -0.2300    0.2920
  band No.  band energies     occupation
    251       1.4823      2.00000
    252       1.5010      2.00000
    253       1.5163      2.00000
    254       1.6005      2.00000
    255       1.6559      2.00000
    256       1.7898      2.00000
    257       2.4419      0.00000
    258       2.7957      0.00000
    259       3.3091      0.00000
    260       3.4579      0.00000
    261       3.5573      0.00000
    262       3.6312      0.00000
```

This single point took 2 min of wall time on 16 CPU cores. Its potentials at the atoms were these, and are compared with those of the old charge's relaxed cell. Its atoms are Li 1 to 33, N 34 to 49, O 50 to 113 and Mg 114 to 121.

```
       1 -26.7626       2 -26.9188       3 -26.7867       4 -28.5898       5 -26.8380
       6 -26.8261       7 -27.1238       8 -28.3428       9 -26.7273      10 -26.9124
      11 -26.7898      12 -28.3062      13 -26.5890      14 -26.6038      15 -27.2104
      16 -28.4937      17 -26.7432      18 -27.2023      19 -26.6425      20 -28.4397
      21 -26.5980      22 -26.6259      23 -26.8678      24 -28.5227      25 -26.7894
      26 -28.1062      27 -26.5067      28 -28.6664      29 -26.5905      30 -26.6909
      31 -26.9815      32 -28.5242      33 -28.2956      34 -76.9332      35 -76.8095
      36 -77.4435      37 -76.6800      38 -76.8792      39 -76.6529      40 -76.8452
      41 -76.5793      42 -77.1239      43 -76.6156      44 -76.9309      45 -76.7174
      46 -77.4640      47 -76.6134      48 -77.2373      49 -76.6444      50 -78.7174
      51 -73.9363      52 -78.4540      53 -73.7182      54 -78.4769      55 -79.5825
      56 -78.4095      57 -78.7220      58 -79.3594      59 -73.7961      60 -78.5984
      61 -73.7540      62 -78.5795      63 -78.7368      64 -78.5234      65 -79.3447
      66 -78.6396      67 -74.2562      68 -78.3130      69 -73.6166      70 -78.3581
      71 -78.7191      72 -78.3893      73 -78.6944      74 -78.6705      75 -73.9213
      76 -78.4160      77 -73.6666      78 -78.4379      79 -78.5991      80 -78.3622
      81 -78.6521      82 -78.8999      83 -73.8556      84 -78.5162      85 -73.7136
      86 -78.5091      87 -78.7158      88 -78.4233      89 -78.9334      90 -78.6539
      91 -74.0933      92 -78.3772      93 -73.6647      94 -78.3817      95 -79.5309
      96 -78.4955      97 -78.7651      98 -79.4354      99 -73.7559     100 -78.4231
     101 -73.8786     102 -78.4160     103 -78.8828     104 -78.5939     105 -79.5598
     106 -78.9633     107 -74.1371     108 -78.3619     109 -73.7324     110 -78.3939
     111 -79.1481     112 -78.3948     113 -78.9832     114 -39.2734     115 -39.1945
     116 -39.1452     117 -39.3492     118 -39.3012     119 -39.2199     120 -39.3027
     121 -39.5785
```

Here p = 0.000, and C = 0.107 V with a scatter of 0.110 V, so the correction is 0.000 − 0.7024 × (0.000)² + 0.7024 × (1.000)² − (1.000)(0.107) − (+1)(0.000) = +0.595 eV. Charge +1 then relaxes by (−798.3044 + (0.595)) − (−798.6667 + (0.298)) = 0.66 eV.

At charge 0, with the atoms of charge +1, VASP ended with these iterations and levels, in eV.

```
       N       E                     dE             d eps       ncg     rms          rms(c)
...
DAV:  14    -0.795277860476E+03    0.14294E-01   -0.10993E-01  1112   0.951E-01    0.748E-01
DAV:  15    -0.795267674843E+03    0.10186E-01   -0.17716E-01  1360   0.911E-01    0.157E+00
DAV:  16    -0.795257779208E+03    0.98956E-02   -0.47991E-02  1184   0.497E-01    0.411E-01
DAV:  17    -0.795262479976E+03   -0.47008E-02   -0.14051E-02  1120   0.202E-01    0.223E-01
DAV:  18    -0.795262952442E+03   -0.47247E-03   -0.36932E-03   968   0.143E-01    0.122E-01
DAV:  19    -0.795263097911E+03   -0.14547E-03   -0.18303E-03   624   0.988E-02
   1 F= -.79526310E+03 E0= -.79526286E+03  d E =-.481750E-03  mag=     1.0000

  free  energy   TOTEN  =      -795.26309791 eV
  energy  without entropy=     -795.26261616  energy(sigma->0) =     -795.26285704

 spin component 1
 k-point     1 :       0.2300   -0.2300    0.2920
  band No.  band energies     occupation
    252       1.2851      1.00000
    253       1.3077      1.00000
    254       1.3439      1.00000
    255       1.4158      1.00000
    256       1.5702      1.00000
    257       3.4637      0.99399
    258       3.5348      0.00601
    259       3.6087      0.00000
    260       3.6353      0.00000
    261       3.6637      0.00000
    262       3.6833      0.00000
    263       3.7277      0.00000
 spin component 2
 k-point     1 :       0.2300   -0.2300    0.2920
  band No.  band energies     occupation
    251       1.2768      1.00000
    252       1.2873      1.00000
    253       1.3099      1.00000
    254       1.3457      1.00000
    255       1.4166      1.00000
    256       1.5714      1.00000
    257       3.6348      0.00000
    258       3.7212      0.00000
    259       3.7663      0.00000
    260       3.7954      0.00000
    261       3.8223      0.00000
    262       3.8436      0.00000
```

This single point took 6 min of wall time on 16 CPU cores. Its potentials at the atoms were these, and are compared with those of the old charge's relaxed cell. Its atoms are Li 1 to 33, N 34 to 49, O 50 to 113 and Mg 114 to 121.

```
       1 -27.0876       2 -26.9648       3 -27.0096       4 -28.3918       5 -26.8402
       6 -27.0476       7 -26.9103       8 -28.3281       9 -27.0533      10 -27.0126
      11 -27.0907      12 -28.3862      13 -26.8723      14 -26.9335      15 -27.1505
      16 -28.3890      17 -27.0740      18 -26.9648      19 -26.9504      20 -28.3802
      21 -26.8572      22 -26.8956      23 -26.9324      24 -28.2992      25 -27.0417
      26 -27.9118      27 -26.8483      28 -28.2987      29 -26.8566      30 -27.0164
      31 -26.9970      32 -28.3570      33 -27.8196      34 -76.7236      35 -76.6829
      36 -76.4176      37 -76.7324      38 -76.6551      39 -76.7756      40 -76.6870
      41 -76.8192      42 -76.6625      43 -76.7682      44 -76.6795      45 -76.6770
      46 -76.4803      47 -76.7747      48 -76.5909      49 -76.7069      50 -78.6098
      51 -73.9521      52 -78.5096      53 -74.0063      54 -78.6187      55 -78.5758
      56 -78.6013      57 -78.6132      58 -78.4105      59 -73.9535      60 -78.4708
      61 -73.9910      62 -78.5725      63 -78.5233      64 -78.5634      65 -78.4165
      66 -78.4674      67 -74.2863      68 -78.5858      69 -73.9380      70 -78.6728
      71 -78.5598      72 -78.6024      73 -78.5536      74 -78.4979      75 -74.0304
      76 -78.5032      77 -73.9609      78 -78.6384      79 -78.5358      80 -78.6289
      81 -78.5436      82 -78.5456      83 -73.9667      84 -78.4745      85 -73.9808
      86 -78.5846      87 -78.4901      88 -78.6376      89 -78.6340      90 -78.4940
      91 -74.0112      92 -78.5113      93 -73.9069      94 -78.6217      95 -78.5403
      96 -78.5851      97 -78.5063      98 -78.4528      99 -73.9854     100 -78.4669
     101 -74.0498     102 -78.5754     103 -78.5386     104 -78.5267     105 -78.5555
     106 -78.5738     107 -74.1157     108 -78.5589     109 -74.0052     110 -78.6656
     111 -78.6093     112 -78.5342     113 -78.6104     114 -39.5155     115 -39.4662
     116 -39.4995     117 -39.4821     118 -39.5596     119 -39.4743     120 -39.4833
     121 -39.4773
```

Here p = −0.645, and C = −0.214 V with a scatter of 0.106 V, so the correction is 0.298 − 0.7024 × (0.355)² + 0.7024 × (−0.645)² − (−0.645)(−0.214) − (−1)(−0.048) = +0.315 eV. Charge 0 then relaxes by (−795.2629 + (0.315)) − (−795.4417 + (0.000)) = 0.49 eV. At these atoms the electron is spread widely enough to count as a band's, so the defect's own relaxation energy may be larger than this.

The level is the difference of the two formation energies, −1.02 − (−3.06) = 2.04 eV above the valence band. A carrier spread out at the other charge's atoms, so the marked energies may be only bounds, with no band shape.

| The carrier comes from or goes to the | Zero-phonon line (eV) | Absorption (eV) | Emission (eV) | Width at 300 K (eV) |
|---|---|---|---|---|
| conduction band | 3.01 − 2.04 = 0.97 | 0.97 + 0.66 = 1.63 ± 0.12 | 0.97 − 0.49 = 0.48 ± 0.09 or less |  |
| valence band | 2.04 | 2.04 + 0.49 = 2.53 ± 0.09 or more | 2.04 − 0.66 = 1.38 ± 0.12 |  |

### The Li-on-N antisite (0/−1)

Among the native defects, the two relaxed states gave these values.

| State | E_defect − E_perfect (eV) | Far atoms' constant (V) | E_corr (eV) | E_f against the pure elements, at E_F = 0 (eV) |
|---|---|---|---|---|
| Li-on-N antisite at 0 | 6.842 | 0.000 | 0.000 | 0.24 |
| Li-on-N antisite at −1 | 10.017 | 0.006 | 0.256 | 2.79 |

At charge 0, with the atoms of charge −1, VASP ended with these iterations and levels, in eV.

```
       N       E                     dE             d eps       ncg     rms          rms(c)
...
DAV:   8    -0.784021538711E+03    0.12744E-01   -0.53955E-02   608   0.455E-01    0.367E-01
DAV:   9    -0.784019897557E+03    0.16412E-02   -0.23962E-02   584   0.351E-01    0.452E-01
DAV:  10    -0.784024676843E+03   -0.47793E-02   -0.85468E-02   696   0.413E-01    0.626E-01
DAV:  11    -0.784018421883E+03    0.62550E-02   -0.21160E-02   600   0.275E-01    0.247E-01
DAV:  12    -0.784018040208E+03    0.38167E-03   -0.48669E-03   536   0.156E-01    0.106E-01
DAV:  13    -0.784017903419E+03    0.13679E-03   -0.16318E-03   368   0.952E-02
   1 F= -.78401790E+03 E0= -.78401788E+03  d E =-.472405E-04

  free  energy   TOTEN  =      -784.01790342 eV
  energy  without entropy=     -784.01785618  energy(sigma->0) =     -784.01787980

 k-point     1 :       0.2300   -0.2300    0.2920
  band No.  band energies     occupation
    249       1.3032      2.00000
    250       1.3449      2.00000
    251       1.4040      2.00000
    252       1.4252      2.00000
    253       1.4519      2.00000
    254       1.6110      1.99956
    255       1.7104      0.00044
    256       3.3325      0.00000
    257       3.4683      0.00000
    258       3.5054      0.00000
    259       3.5886      0.00000
    260       3.6045      0.00000
```

This single point took 3 min of wall time on 16 CPU cores. Its potentials at the atoms were these, and are compared with those of the old charge's relaxed cell. Its atoms are Li 1 to 33, N 34 to 48, O 49 to 112 and Mg 113 to 120.

```
       1 -26.9898       2 -27.3281       3 -27.1687       4 -28.6804       5 -26.6908
       6 -26.9208       7 -27.5773       8 -28.2094       9 -26.9454      10 -27.3145
      11 -26.9270      12 -28.6756      13 -26.9192      14 -27.0443      15 -27.0810
      16 -28.9247      17 -28.2413      18 -27.0580      19 -27.2617      20 -26.7186
      21 -28.5184      22 -26.8332      23 -26.8686      24 -27.0219      25 -28.5588
      26 -26.8714      27 -26.9879      28 -26.8678      29 -28.4896      30 -26.8922
      31 -26.9637      32 -26.9533      33 -28.5498      34 -76.8008      35 -77.0265
      36 -76.6603      37 -76.9960      38 -76.8438      39 -76.1844      40 -77.0407
      41 -77.1039      42 -76.7154      43 -76.9522      44 -76.8790      45 -77.1476
      46 -76.8856      47 -76.8512      48 -76.8081      49 -77.3452      50 -74.4135
      51 -78.4326      52 -73.9759      53 -78.4253      54 -79.0597      55 -78.6241
      56 -77.3274      57 -78.7752      58 -74.0302      59 -78.5740      60 -73.9963
      61 -78.5734      62 -78.7454      63 -78.6769      64 -78.8445      65 -78.8066
      66 -73.8684      67 -78.8455      68 -73.9779      69 -78.8128      70 -79.6840
      71 -78.5050      72 -78.8176      73 -78.8926      74 -74.1939      75 -78.6053
      76 -74.0175      77 -78.6530      78 -78.9977      79 -78.8065      80 -78.8763
      81 -78.7928      82 -73.9978      83 -78.6049      84 -73.8986      85 -78.6801
      86 -78.7550      87 -78.6828      88 -78.9885      89 -78.7174      90 -74.2260
      91 -78.4299      92 -73.9831      93 -78.4845      94 -78.8526      95 -78.4274
      96 -78.7502      97 -78.8198      98 -74.1637      99 -78.5688     100 -73.9320
     101 -78.5869     102 -78.9166     103 -78.5410     104 -78.9218     105 -78.5235
     106 -74.0076     107 -78.6802     108 -73.8179     109 -78.6744     110 -78.6805
     111 -78.5833     112 -78.6779     113 -39.6096     114 -39.5369     115 -39.4925
     116 -39.4278     117 -39.4931     118 -39.8424     119 -39.3282     120 -39.5240
```

Here p = 0.645, and C = 0.091 V with a scatter of 0.079 V, so the correction is 0.256 − 0.7024 × (−0.355)² + 0.7024 × (0.645)² − (0.645)(0.091) − (+1)(0.006) = +0.394 eV. Charge 0 then relaxes by (−784.0179 + (0.394)) − (−785.2546 + (0.000)) = 1.63 eV.

At charge −1, with the atoms of charge 0, VASP ended with these iterations and levels, in eV.

```
       N       E                     dE             d eps       ncg     rms          rms(c)
...
DAV:  14    -0.781880786826E+03    0.35673E-01   -0.91156E-02  1160   0.871E-01    0.624E-01
DAV:  15    -0.781869698590E+03    0.11088E-01   -0.57075E-02  1336   0.663E-01    0.350E-01
DAV:  16    -0.781868831323E+03    0.86727E-03   -0.16410E-02  1272   0.339E-01    0.283E-01
DAV:  17    -0.781868753998E+03    0.77325E-04   -0.31609E-03  1176   0.146E-01    0.207E-01
DAV:  18    -0.781868938313E+03   -0.18431E-03   -0.55991E-03  1096   0.167E-01    0.200E-01
DAV:  19    -0.781868855954E+03    0.82359E-04   -0.67645E-04   840   0.795E-02
   1 F= -.78186886E+03 E0= -.78186868E+03  d E =-.353191E-03  mag=     1.0000

  free  energy   TOTEN  =      -781.86885595 eV
  energy  without entropy=     -781.86850276  energy(sigma->0) =     -781.86867936

 spin component 1
 k-point     1 :       0.2300   -0.2300    0.2920
  band No.  band energies     occupation
    250       1.1997      1.00000
    251       1.2299      1.00000
    252       1.2936      1.00000
    253       1.4466      1.00000
    254       1.9893      1.00000
    255       3.4121      0.99576
    256       3.4866      0.00424
    257       3.5365      0.00000
    258       3.5572      0.00000
    259       3.5843      0.00000
    260       3.6122      0.00000
    261       3.6472      0.00000
 spin component 2
 k-point     1 :       0.2300   -0.2300    0.2920
  band No.  band energies     occupation
    249       1.1819      1.00000
    250       1.2015      1.00000
    251       1.2320      1.00000
    252       1.2945      1.00000
    253       1.4477      1.00000
    254       1.9906      1.00000
    255       3.5930      0.00000
    256       3.6723      0.00000
    257       3.7141      0.00000
    258       3.7455      0.00000
    259       3.7597      0.00000
    260       3.7889      0.00000
```

This single point took 3 min of wall time on 16 CPU cores. Its potentials at the atoms were these, and are compared with those of the old charge's relaxed cell. Its atoms are Li 1 to 33, N 34 to 48, O 49 to 112 and Mg 113 to 120.

```
       1 -27.1505       2 -27.3470       3 -27.3348       4 -28.3363       5 -26.9334
       6 -27.1531       7 -27.4455       8 -28.1374       9 -27.0940      10 -27.1737
      11 -27.1406      12 -28.5145      13 -26.9228      14 -27.1153      15 -27.0104
      16 -28.7725      17 -27.6118      18 -27.2701      19 -27.1837      20 -26.9198
      21 -28.5156      22 -27.0085      23 -27.1052      24 -27.0805      25 -28.4978
      26 -27.1765      27 -27.1692      28 -27.1266      29 -28.4959      30 -27.0542
      31 -27.1324      32 -27.0474      33 -28.4678      34 -76.7571      35 -76.7042
      36 -76.7756      37 -76.7653      38 -76.8429      39 -76.6570      40 -76.7482
      41 -76.6868      42 -76.7495      43 -76.7510      44 -76.7175      45 -76.7485
      46 -76.7373      47 -76.7794      48 -76.8084      49 -76.5310      50 -74.3798
      51 -78.5694      52 -74.1151      53 -78.6239      54 -78.7505      55 -78.7080
      56 -76.6718      57 -78.5976      58 -74.1014      59 -78.5507      60 -74.0965
      61 -78.6418      62 -78.6630      63 -78.6423      64 -78.6830      65 -78.6181
      66 -74.0187      67 -78.6058      68 -74.0521      69 -78.6788      70 -78.8201
      71 -78.5992      72 -78.7026      73 -78.5824      74 -74.1363      75 -78.6438
      76 -74.1551      77 -78.7360      78 -78.6905      79 -78.6471      80 -78.6821
      81 -78.5198      82 -74.0976      83 -78.5755      84 -74.1064      85 -78.6832
      86 -78.6697      87 -78.6175      88 -78.5972      89 -78.5728      90 -74.1782
      91 -78.5389      92 -74.1703      93 -78.6192      94 -78.6018      95 -78.5880
      96 -78.6550      97 -78.6413      98 -74.1129      99 -78.6052     100 -74.1383
     101 -78.7198     102 -78.6023     103 -78.6013     104 -78.7278     105 -78.5420
     106 -74.1756     107 -78.5842     108 -74.0295     109 -78.6699     110 -78.6745
     111 -78.6696     112 -78.6447     113 -39.7912     114 -39.6711     115 -39.6851
     116 -39.6043     117 -39.6377     118 -39.7022     119 -39.6606     120 -39.7404
```

Here p = 0.000, and C = −0.287 V with a scatter of 0.148 V, so the correction is 0.000 − 0.7024 × (0.000)² + 0.7024 × (−1.000)² − (−1.000)(−0.287) − (−1)(0.000) = +0.415 eV. Charge −1 then relaxes by (−781.8687 + (0.415)) − (−782.0800 + (0.256)) = 0.37 eV. At these atoms the electron is spread widely enough to count as a band's, so the defect's own relaxation energy may be larger than this.

The level is the difference of the two formation energies, 2.79 − (0.24) = 2.54 eV above the valence band. At charge −1 an electron is on a host N 2.7 Å away. Charge −1 is never the lowest, so it is metastable. A carrier spread out at the other charge's atoms, so the marked energies may be only bounds, with no band shape.

| The carrier comes from or goes to the | Zero-phonon line (eV) | Absorption (eV) | Emission (eV) | Width at 300 K (eV) |
|---|---|---|---|---|
| conduction band | 3.01 − 2.54 = 0.47 | 0.47 + 1.63 = 2.10 ± 0.09 | 0.47 − 0.37 = 0.10 ± 0.15 or less |  |
| valence band | 2.54 | 2.54 + 0.37 = 2.91 ± 0.15 or more | 2.54 − 1.63 = 0.91 ± 0.09 |  |

### Limits

Only two points fix each parabola, so a large change of structure is described roughly. No transition's strength was calculated, nor the rate at which it would pass without light, so these are where bands would lie and not how bright they would be. An absorption above the gap would be hidden by the crystal's own. The error bars leave out the cell's size and the functional.
